# Simulated properties of Mg3TeI10, polymorph S7

The nominal charges in Mg3TeI10 are Mg +2, Te +4 and I -1. A structure search gave the polymorphs and their orderings their names. “The learned potential” is the interatomic potential of that search. Our DFT code, like VASP, is a plane-wave DFT code. These logs supplement a report on the compound, whose other calculations supply the inputs that aren't derived here.

S11, an ordered state of polymorph S7, as relaxed in r²SCAN+rVV10 with no U, in fractional coordinates:
P1; a 7.205, b 11.057, c 14.962, α 100.7, β 103.8, γ 109.0
Mg 0.061 0.623 0.840
Mg 0.662 0.824 0.841
Mg 0.264 0.024 0.843
Mg 0.461 0.424 0.841
Mg 0.082 0.824 0.338
Mg 0.863 0.224 0.842
Te 0.696 0.052 0.338
Te 0.468 0.596 0.338
I 0.411 0.870 0.960
I 0.312 0.575 0.720
I 0.621 0.470 0.463
I 0.913 0.777 0.723
I 0.231 0.674 0.460
I 0.853 0.874 0.464
I 0.430 0.071 0.460
I 0.933 0.975 0.216
I 0.514 0.977 0.723
I 0.025 0.278 0.463
I 0.136 0.372 0.213
I 0.733 0.576 0.216
I 0.810 0.671 0.960
I 0.313 0.773 0.211
I 0.539 0.176 0.213
I 0.012 0.072 0.963
I 0.613 0.272 0.962
I 0.712 0.376 0.721
I 0.114 0.176 0.723
I 0.211 0.472 0.960
Mg has 6 I at 2.89–2.94 Å; Te has 6 I at 2.77–3.24 Å.
By those neighbours, the Mg polyhedra share edges with one another and form isolated groups and sheets; the Te polyhedra share edges with one another and form isolated groups. All the bonds between cations and anions together form chains and sheets.

S7, an ordered state, as relaxed in r²SCAN+rVV10 with no U, in fractional coordinates:
P-1; a 7.225, b 11.041, c 14.628, α 71.2, β 80.5, γ 70.9
Mg 2i 0.201 0.100 0.000
Mg 2i 0.600 0.300 0.001
Mg 1c 0.000 0.500 0.000
Mg 1g 0.000 0.500 0.500
Te 2i 0.386 0.727 0.500
I 2i 0.951 0.347 0.880
I 2i 0.851 0.052 0.121
I 2i 0.560 0.148 0.374
I 2i 0.250 0.252 0.122
I 2i 0.951 0.350 0.377
I 2i 0.334 0.551 0.373
I 2i 0.752 0.748 0.377
I 2i 0.651 0.453 0.120
I 2i 0.157 0.952 0.375
I 2i 0.549 0.148 0.881
Mg has 6 I at 2.89–2.94 Å; Te has 6 I at 2.77–3.24 Å.
By those neighbours, the Mg polyhedra share edges with one another and form isolated groups and sheets; the Te polyhedra share edges with one another and form isolated groups. All the bonds between cations and anions together form chains and sheets.

A calculation below may use another cell or other axes, or relax the structure again.

## Charges and bonding of Mg3TeI10 in polymorph S7

It is one ordered structure, in space group P-1.

Bader's analysis divides space at the surfaces across which the electron density has no gradient, so that each nucleus has a basin. The basins were found in the density of all electrons, rebuilt from the projector-augmented waves, with the weights of Yu and Trinkle in critic2. The smooth valence density was then added up in them, since a grid can't resolve the cusps at the nuclei.

The cell has 28 atoms, and these vectors in Å, which fix the axes x, y and z and all fractional coordinates: a₁ = (7.2246, -0.0028, 0.0020); a₂ = (-3.6144, 10.4370, 0.0067); a₃ = (-2.4170, -4.1680, 13.8122). The density is that of r²SCAN+rVV10 in VASP at 600 eV, on a 4×3×2 mesh of k-points, and is tabulated on a grid of 128×192×250 points.

```
       N       E                     dE             d eps       ncg     rms          rms(c)
DAV:   1    -0.584851649367E+03   -0.58485E+03   -0.58628E+00  3405   0.730E+00    0.544E+00
DAV:   2    -0.584669025225E+03    0.18262E+00   -0.56568E-01  3810   0.197E+00    0.642E+00
DAV:   3    -0.584667767166E+03    0.12581E-02   -0.69213E-02  4320   0.541E-01    0.507E+00
DAV:   4    -0.584646408673E+03    0.21358E-01   -0.48642E-02  3780   0.561E-01    0.118E+00
DAV:   5    -0.584647647394E+03   -0.12387E-02   -0.15500E-02  4035   0.253E-01    0.482E-01
DAV:   6    -0.584647513538E+03    0.13386E-03   -0.48568E-04  4200   0.554E-02    0.399E-01
DAV:   7    -0.584647362854E+03    0.15068E-03   -0.39905E-04  4245   0.522E-02    0.122E-01
DAV:   8    -0.584647379077E+03   -0.16222E-04   -0.33601E-04  4020   0.395E-02    0.105E-01
DAV:   9    -0.584647372867E+03    0.62096E-05   -0.35199E-05  3780   0.160E-02
   1 F= -.58464737E+03 E0= -.58464737E+03  d E =-.171384E-12
```

This is critic2's table, with the atoms in order of atomic number. Volumes are in bohr³, each of 0.14818 Å³. The last column has the valence electrons in each basin, and the columns cp, ncp and mult, which label the sites, aren't used. Nor are Pop and Lap, the sums of the whole density and its Laplacian, which the cusps spoil.

```
* Integrated atomic properties
# Integrable properties 1 to 4
# Id   cp   ncp   Name  Z   mult     Volume            Pop             Lap          electrons
  1    1    1      Mg   12  --   4.57490970E+01  1.03223888E+01 -9.14489389E-02  3.68328275E-01
  2    2    2      Mg   12  --   4.57263559E+01  1.02809405E+01 -1.11444868E-01  3.68469659E-01
  3    3    3      Mg   12  --   4.57259280E+01  1.11248074E+01 -6.53016740E-01  3.68425652E-01
  4    4    1      Mg   12  --   4.57490970E+01  1.03223888E+01 -9.14489388E-02  3.68328275E-01
  5    5    4      Mg   12  --   4.54548286E+01  1.11265237E+01 -8.06909870E-01  3.70461538E-01
  6    6    2      Mg   12  --   4.57263559E+01  1.02809405E+01 -1.11444868E-01  3.68469659E-01
  7    7    5      Te   52  --   1.60446897E+02  4.96349536E+01 -1.09572775E-01  5.11403768E+00
  8    8    5      Te   52  --   1.60446897E+02  4.96349536E+01 -1.09572775E-01  5.11403768E+00
  9    9    6      I    53  --   3.23740157E+02  5.25692054E+01  6.08334109E-01  7.81233535E+00
  10   10   7      I    53  --   3.27161419E+02  5.24355789E+01  1.53742475E+00  7.81290061E+00
  11   11   8      I    53  --   3.22378709E+02  5.14838981E+01 -2.66248525E-01  7.18429641E+00
  12   12   9      I    53  --   3.27204591E+02  5.21879708E+01  3.47495856E-01  7.81303476E+00
  13   13   10     I    53  --   3.20545041E+02  5.18270329E+01 -1.12308075E+00  7.43547570E+00
  14   14   11     I    53  --   3.05688071E+02  5.21641706E+01  1.39878415E+00  7.47525010E+00
  15   15   12     I    53  --   3.20558172E+02  5.23330323E+01 -4.83769335E-01  7.43429394E+00
  16   16   10     I    53  --   3.20545041E+02  5.18270329E+01 -1.12308075E+00  7.43547570E+00
  17   17   13     I    53  --   3.23972914E+02  5.43343699E+01 -1.24064880E+00  7.81484243E+00
  18   18   14     I    53  --   3.21886632E+02  5.19259429E+01 -5.90766714E-01  7.18249674E+00
  19   19   14     I    53  --   3.21886632E+02  5.19259429E+01 -5.90766713E-01  7.18249674E+00
  20   20   12     I    53  --   3.20558172E+02  5.23330323E+01 -4.83769337E-01  7.43429394E+00
  21   21   15     I    53  --   3.23972925E+02  5.21841401E+01  8.54905153E-01  7.81479463E+00
  22   22   11     I    53  --   3.05688071E+02  5.21641706E+01  1.39878415E+00  7.47525010E+00
  23   23   8      I    53  --   3.22378709E+02  5.14838981E+01 -2.66248526E-01  7.18429641E+00
  24   24   13     I    53  --   3.23972914E+02  5.43343699E+01 -1.24064880E+00  7.81484243E+00
  25   25   9      I    53  --   3.27204591E+02  5.21879708E+01  3.47495855E-01  7.81303476E+00
  26   26   15     I    53  --   3.23972925E+02  5.21841401E+01  8.54905152E-01  7.81479463E+00
  27   27   6      I    53  --   3.23740157E+02  5.25692054E+01  6.08334107E-01  7.81233535E+00
  28   28   7      I    53  --   3.27161419E+02  5.24355789E+01  1.53742475E+00  7.81290061E+00
------------------------------------------------------------------------------------------------
  Sum                            7.02924272E+03  1.20961858E+03 -1.05455422E-10  1.64000000E+02
```

critic2 took 12.7 s, reading the grids included, with 16 threads (Intel(R) Xeon(R) Processor).

The basins hold 164.000 of the cell's 164 valence electrons, and fill 1041.63 of its 1041.63 Å³. An atom's charge is the valence count that the calculation gives it, less the electrons N in its basin. Its radius is that of a sphere of the basin's volume.

| Site | Atoms | Fractional position | Valence | N | Charge (e) | Volume (Å³) | Radius (Å) |
| --- | --- | --- | --- | --- | --- | --- | --- |
| Mg1 | 2 | 0.699 0.900 0.000 | 2 | 0.368 | +1.632 | 6.78 | 1.17 |
| Mg2 | 2 | 0.100 0.700 0.001 | 2 | 0.368 | +1.631 | 6.78 | 1.17 |
| Mg3 | 1 | 0.500 0.500 0.000 | 2 | 0.368 | +1.632 | 6.78 | 1.17 |
| Mg4 | 1 | 0.500 0.500 0.500 | 2 | 0.370 | +1.629 | 6.74 | 1.17 |
| Te | 2 | 0.886 0.273 0.500 | 6 | 5.114 | +0.886 | 23.78 | 1.78 |
| I1 | 2 | 0.702 0.653 0.880 | 7 | 7.812 | -0.812 | 47.97 | 2.25 |
| I2 | 2 | 0.097 0.948 0.121 | 7 | 7.813 | -0.813 | 48.48 | 2.26 |
| I3 | 2 | 0.292 0.852 0.374 | 7 | 7.184 | -0.184 | 47.77 | 2.25 |
| I4 | 2 | 0.498 0.748 0.122 | 7 | 7.813 | -0.813 | 48.49 | 2.26 |
| I5 | 2 | 0.699 0.650 0.377 | 7 | 7.436 | -0.436 | 47.50 | 2.25 |
| I6 | 2 | 0.115 0.449 0.373 | 7 | 7.475 | -0.475 | 45.30 | 2.21 |
| I7 | 2 | 0.500 0.252 0.377 | 7 | 7.434 | -0.434 | 47.50 | 2.25 |
| I8 | 2 | 0.896 0.547 0.120 | 7 | 7.815 | -0.815 | 48.01 | 2.25 |
| I9 | 2 | 0.890 0.048 0.375 | 7 | 7.183 | -0.183 | 47.70 | 2.25 |
| I10 | 2 | 0.302 0.852 0.881 | 7 | 7.815 | -0.815 | 48.01 | 2.25 |

For an error bar the charges were found again in r²SCAN with lighter settings: 500 eV, a 2×1×1 mesh, a grid of 100×160×216 points and no rVV10.

```
* Integrated atomic properties
# Integrable properties 1 to 4
# Id   cp   ncp   Name  Z   mult     Volume            Pop             Lap          electrons
  1    1    1      Mg   12  --   4.58031408E+01  1.09725656E+01 -2.71136869E-01  3.67956683E-01
  2    2    2      Mg   12  --   4.57776265E+01  1.07327965E+01 -3.30612378E-01  3.67974118E-01
  3    3    3      Mg   12  --   4.57860074E+01  1.19199226E+01 -3.81717382E-01  3.68238738E-01
  4    4    1      Mg   12  --   4.58031408E+01  1.09725656E+01 -2.71136869E-01  3.67956683E-01
  5    5    4      Mg   12  --   4.55374836E+01  1.19210173E+01  4.09546878E-03  3.69648373E-01
  6    6    2      Mg   12  --   4.57776265E+01  1.07327965E+01 -3.30612378E-01  3.67974118E-01
  7    7    5      Te   52  --   1.60427344E+02  4.96041079E+01  2.15562922E-01  5.11446373E+00
  8    8    5      Te   52  --   1.60427344E+02  4.96041079E+01  2.15562922E-01  5.11446373E+00
  9    9    6      I    53  --   3.23697745E+02  5.22216707E+01  1.33616526E+00  7.81197479E+00
  10   10   7      I    53  --   3.27109276E+02  5.25063471E+01 -3.87081514E-01  7.81300199E+00
  11   11   8      I    53  --   3.22578461E+02  5.17465295E+01 -3.31739817E-01  7.18466345E+00
  12   12   9      I    53  --   3.27159871E+02  5.23051042E+01 -4.74125643E-01  7.81338994E+00
  13   13   10     I    53  --   3.20518977E+02  5.22266456E+01  8.98759490E-01  7.43640243E+00
  14   14   11     I    53  --   3.05662538E+02  5.13540939E+01 -9.69459984E-01  7.47559518E+00
  15   15   12     I    53  --   3.20498950E+02  5.18660089E+01 -8.27167994E-01  7.43544035E+00
  16   16   10     I    53  --   3.20518977E+02  5.22266456E+01  8.98759491E-01  7.43640243E+00
  17   17   13     I    53  --   3.23961857E+02  5.18896198E+01  6.80505147E-02  7.81527274E+00
  18   18   14     I    53  --   3.21833150E+02  5.21560160E+01 -3.59628951E-01  7.18020544E+00
  19   19   14     I    53  --   3.21833150E+02  5.21560160E+01 -3.59628951E-01  7.18020544E+00
  20   20   12     I    53  --   3.20498950E+02  5.18660089E+01 -8.27167994E-01  7.43544035E+00
  21   21   15     I    53  --   3.23930678E+02  5.37559417E+01  1.62122592E+00  7.81471572E+00
  22   22   11     I    53  --   3.05662538E+02  5.13540939E+01 -9.69459984E-01  7.47559518E+00
  23   23   8      I    53  --   3.22578461E+02  5.17465295E+01 -3.31739820E-01  7.18466345E+00
  24   24   13     I    53  --   3.23961857E+02  5.18896198E+01  6.80505151E-02  7.81527274E+00
  25   25   9      I    53  --   3.27159871E+02  5.23051042E+01 -4.74125645E-01  7.81338994E+00
  26   26   15     I    53  --   3.23930678E+02  5.37559417E+01  1.62122593E+00  7.81471572E+00
  27   27   6      I    53  --   3.23697745E+02  5.22216707E+01  1.33616526E+00  7.81197479E+00
  28   28   7      I    53  --   3.27109276E+02  5.25063471E+01 -3.87081511E-01  7.81300199E+00
------------------------------------------------------------------------------------------------
  Sum                            7.02924272E+03  1.21051583E+03 -8.99081365E-11  1.64000000E+02
```

critic2 took 7.7 s, reading the grids included, with 16 threads (Intel(R) Xeon(R) Processor).

Then they were found with those settings in the hybrid HSE06.

```
       N       E                     dE             d eps       ncg     rms          rms(c)
DAV:   1    -0.795519779764E+02   -0.79552E+02   -0.32922E+00   540   0.569E+00    0.870E-01
DAV:   2    -0.795770461014E+02   -0.25068E-01   -0.14761E-01   660   0.859E-01    0.741E-01
DAV:   3    -0.795726253440E+02    0.44208E-02   -0.10610E-02   720   0.243E-01    0.580E-01
DAV:   4    -0.795702401970E+02    0.23851E-02   -0.32490E-03   600   0.124E-01    0.430E-01
DAV:   5    -0.795692213565E+02    0.10188E-02   -0.13519E-03   540   0.757E-02    0.323E-01
DAV:   6    -0.795687202930E+02    0.50106E-03   -0.48590E-04   420   0.509E-02    0.244E-01
DAV:   7    -0.795684621092E+02    0.25818E-03   -0.21317E-04   390   0.380E-02    0.184E-01
DAV:   8    -0.795683266063E+02    0.13550E-03   -0.11963E-04   360   0.307E-02    0.138E-01
DAV:   9    -0.795682544259E+02    0.72180E-04   -0.68344E-05   420   0.245E-02    0.104E-01
DAV:  10    -0.795682154151E+02    0.39011E-04   -0.46455E-05   360   0.210E-02    0.781E-02
DAV:  11    -0.795681939113E+02    0.21504E-04   -0.31528E-05   390   0.179E-02    0.586E-02
DAV:  12    -0.795681814068E+02    0.12505E-04   -0.23785E-05   390   0.153E-02    0.440E-02
DAV:  13    -0.795681736242E+02    0.77826E-05   -0.17018E-05   360   0.133E-02    0.330E-02
DAV:  14    -0.795681683086E+02    0.53156E-05   -0.13010E-05   360   0.113E-02
   1 F= -.79568168E+02 E0= -.79568168E+02  d E =-.375630E-17
```

```
* Integrated atomic properties
# Integrable properties 1 to 4
# Id   cp   ncp   Name  Z   mult     Volume            Pop             Lap          electrons
  1    1    1      Mg   12  --   4.64749162E+01  1.09903385E+01 -2.07794582E-01  3.84463601E-01
  2    2    2      Mg   12  --   4.64485793E+01  1.07505133E+01 -2.73446813E-01  3.84434624E-01
  3    3    3      Mg   12  --   4.64581437E+01  1.19377403E+01 -3.17318333E-01  3.84751459E-01
  4    4    1      Mg   12  --   4.64749164E+01  1.09903385E+01 -2.07794047E-01  3.84463606E-01
  5    5    4      Mg   12  --   4.61911356E+01  1.19381559E+01  1.56942513E-01  3.85759013E-01
  6    6    2      Mg   12  --   4.64485794E+01  1.07505134E+01 -2.73446657E-01  3.84434625E-01
  7    7    5      Te   52  --   1.59791382E+02  4.95714146E+01  2.31575444E-01  5.08227576E+00
  8    8    5      Te   52  --   1.59791384E+02  4.95714146E+01  2.31575124E-01  5.08227580E+00
  9    9    6      I    53  --   3.23315897E+02  5.22138277E+01  1.12226157E+00  7.80349356E+00
  10   10   7      I    53  --   3.26861248E+02  5.24992549E+01 -3.87273942E-01  7.80530092E+00
  11   11   8      I    53  --   3.22235317E+02  5.17425767E+01 -2.86202917E-01  7.18214635E+00
  12   12   9      I    53  --   3.26910625E+02  5.22980542E+01 -5.23271176E-01  7.80571077E+00
  13   13   10     I    53  --   3.20600793E+02  5.22299566E+01  7.72674951E-01  7.44096188E+00
  14   14   11     I    53  --   3.06529580E+02  5.13746555E+01 -8.06240746E-01  7.49717535E+00
  15   15   12     I    53  --   3.20565743E+02  5.18693021E+01 -9.60854772E-01  7.43996909E+00
  16   16   10     I    53  --   3.20600795E+02  5.22299565E+01  7.72676359E-01  7.44096194E+00
  17   17   13     I    53  --   3.23561376E+02  5.18809583E+01  1.73274958E-01  7.80599597E+00
  18   18   14     I    53  --   3.21470803E+02  5.21516925E+01 -3.73247222E-01  7.17731383E+00
  19   19   14     I    53  --   3.21470804E+02  5.21516925E+01 -3.73243902E-01  7.17731378E+00
  20   20   12     I    53  --   3.20565741E+02  5.18693021E+01 -9.60855937E-01  7.43996908E+00
  21   21   15     I    53  --   3.23530461E+02  5.37473466E+01  1.59873627E+00  7.80550318E+00
  22   22   11     I    53  --   3.06529579E+02  5.13746553E+01 -8.06240977E-01  7.49717532E+00
  23   23   8      I    53  --   3.22235316E+02  5.17425767E+01 -2.86201930E-01  7.18214630E+00
  24   24   13     I    53  --   3.23561377E+02  5.18809583E+01  1.73273832E-01  7.80599614E+00
  25   25   9      I    53  --   3.26910624E+02  5.22980542E+01 -5.23277306E-01  7.80571080E+00
  26   26   15     I    53  --   3.23530457E+02  5.37473467E+01  1.59873524E+00  7.80550304E+00
  27   27   6      I    53  --   3.23315896E+02  5.22138276E+01  1.12225934E+00  7.80349353E+00
  28   28   7      I    53  --   3.26861253E+02  5.24992549E+01 -3.87274343E-01  7.80530089E+00
------------------------------------------------------------------------------------------------
  Sum                            7.02924272E+03  1.21051568E+03 -6.41195985E-11  1.64000000E+02
```

The error bar is the root of the sum of the squares of the two changes in each element's mean. It covers the settings and the choice between these two functionals, and not the choice of how to divide space.

| Element | First run (e) | Lighter settings (e) | HSE06 (e) | ± |
| --- | --- | --- | --- | --- |
| Mg | +1.631 | +1.632 | +1.615 | 0.016 |
| Te | +0.886 | +0.886 | +0.918 | 0.032 |
| I | -0.578 | -0.578 | -0.576 | 0.002 |

Hirshfeld's rule divides space otherwise. It shares the density at each point among the atoms in proportion to their free, neutral densities, and usually gives smaller charges. Here it was applied to the smooth valence density of the first run.

```
* Integrated atomic properties
# Integrable properties 1 to 4
# Id   cp   ncp   Name  Z   mult     Volume            Pop             Lap          electrons
  1    1    1      Mg   12  --   1.51066518E+02  1.17353006E+01  1.75100469E+00  1.76246678E+00
  2    2    2      Mg   12  --   1.50920917E+02  1.16946204E+01  1.75286057E+00  1.76335220E+00
  3    3    3      Mg   12  --   1.50959151E+02  1.25374278E+01  1.75004059E+00  1.76227416E+00
  4    4    1      Mg   12  --   1.51066518E+02  1.17353006E+01  1.75100469E+00  1.76246678E+00
  5    5    4      Mg   12  --   1.54225435E+02  1.25659133E+01  1.82216365E+00  1.79021605E+00
  6    6    2      Mg   12  --   1.50920917E+02  1.16946204E+01  1.75286057E+00  1.76335220E+00
  7    7    5      Te   52  --   2.03018114E+02  5.01846174E+01  7.22004790E-01  5.66956401E+00
  8    8    5      Te   52  --   2.03018114E+02  5.01846174E+01  7.22004790E-01  5.66956401E+00
  9    9    6      I    53  --   2.71792488E+02  5.18640313E+01 -8.73304054E-01  7.11654189E+00
  10   10   7      I    53  --   2.74271478E+02  5.17341176E+01 -8.73527265E-01  7.12068823E+00
  11   11   8      I    53  --   3.11752630E+02  5.13621828E+01 -1.56038954E-01  7.06089196E+00
  12   12   9      I    53  --   2.74323550E+02  5.14872779E+01 -8.72878028E-01  7.12157624E+00
  13   13   10     I    53  --   2.94428105E+02  5.14968165E+01 -4.23360780E-01  7.10756935E+00
  14   14   11     I    53  --   2.77473027E+02  5.17826712E+01 -5.01091989E-01  7.09661095E+00
  15   15   12     I    53  --   2.94736806E+02  5.20043820E+01 -4.23357281E-01  7.10796553E+00
  16   16   10     I    53  --   2.94428105E+02  5.14968165E+01 -4.23360781E-01  7.10756935E+00
  17   17   13     I    53  --   2.73270239E+02  5.36283806E+01 -8.67221297E-01  7.11831868E+00
  18   18   14     I    53  --   3.11672365E+02  5.18054561E+01 -1.55750628E-01  7.06032458E+00
  19   19   14     I    53  --   3.11672365E+02  5.18054561E+01 -1.55750628E-01  7.06032458E+00
  20   20   12     I    53  --   2.94736806E+02  5.20043820E+01 -4.23357281E-01  7.10796553E+00
  21   21   15     I    53  --   2.73302830E+02  5.14777654E+01 -8.65441897E-01  7.11788437E+00
  22   22   11     I    53  --   2.77473027E+02  5.17826712E+01 -5.01091989E-01  7.09661095E+00
  23   23   8      I    53  --   3.11752630E+02  5.13621828E+01 -1.56038954E-01  7.06089196E+00
  24   24   13     I    53  --   2.73270239E+02  5.36283806E+01 -8.67221297E-01  7.11831868E+00
  25   25   9      I    53  --   2.74323550E+02  5.14872779E+01 -8.72878028E-01  7.12157624E+00
  26   26   15     I    53  --   2.73302830E+02  5.14777654E+01 -8.65441897E-01  7.11788437E+00
  27   27   6      I    53  --   2.71792488E+02  5.18640313E+01 -8.73304054E-01  7.11654189E+00
  28   28   7      I    53  --   2.74271478E+02  5.17341176E+01 -8.73527265E-01  7.12068823E+00
------------------------------------------------------------------------------------------------
  Sum                            7.02924272E+03  1.20961858E+03 -5.75463011E-11  1.64000000E+02
```

critic2 took 19.9 s, reading the grids included, with 16 threads (Intel(R) Xeon(R) Processor).

| Element | Valence | Mean N | Hirshfeld charge (e) | Bader charge (e) |
| --- | --- | --- | --- | --- |
| Mg | 2 | 1.767 | +0.233 | +1.631 |
| Te | 6 | 5.670 | +0.330 | +0.886 |
| I | 7 | 7.103 | -0.103 | -0.578 |

The nominal charges are oxidation states that were assumed with the composition, and not calculated, so they need not be this structure's. Against them the mean Bader charges are Mg +1.63 for +2 (82%), Te +0.89 for +4 (22%) and I -0.58 for -1 (58%).

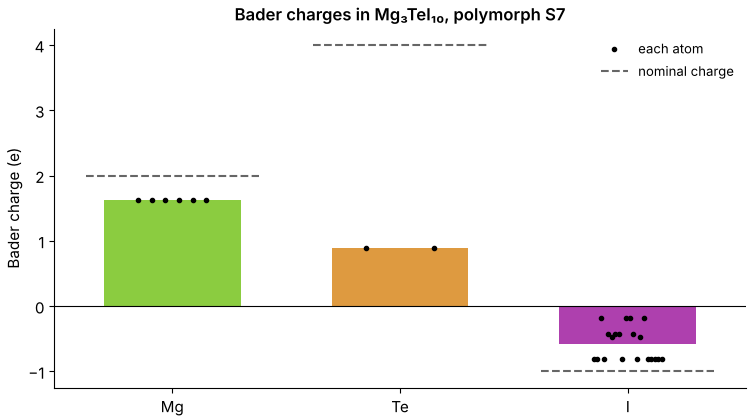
The Bader charge of each atom (dots) and each element's mean (bars), with the assumed nominal charges (dashed).

Neighbours are pairs with no third atom in the sphere that they span, and within 1.2 times either atom's nearest distance, with each distance scaled by the two covalent radii. A contact with under a fifth of the density of the densest one between the same elements is left out, as is one whose line dips twice. Along each pair's straight line the density of all electrons was interpolated, and its least value found. That lies close to the bond critical point of an unbent bond. It is low where closed shells touch, and higher where electrons are shared. Its place divides the distance into two radii.

| Pair | Distance (Å) | In the cell | Least density (e/Å³) | First radius (Å) | Second radius (Å) |
| --- | --- | --- | --- | --- | --- |
| Te–I9 | 2.767 | 2 | 0.469 | 1.36 | 1.41 |
| Te–I3 | 2.767 | 2 | 0.469 | 1.36 | 1.41 |
| Te–I5 | 2.972 | 2 | 0.336 | 1.43 | 1.55 |
| Te–I7 | 2.972 | 2 | 0.335 | 1.43 | 1.55 |
| Te–I6 | 3.233 | 2 | 0.212 | 1.55 | 1.68 |
| Te–I6 | 3.238 | 2 | 0.211 | 1.55 | 1.68 |
| Mg4–I6 | 2.888 | 2 | 0.146 | 1.01 | 1.88 |
| Mg1–I10 | 2.915 | 2 | 0.140 | 1.02 | 1.89 |
| Mg3–I8 | 2.916 | 2 | 0.139 | 1.02 | 1.90 |
| Mg1–I10 | 2.917 | 2 | 0.139 | 1.02 | 1.90 |
| Mg2–I8 | 2.918 | 2 | 0.139 | 1.02 | 1.90 |
| Mg2–I10 | 2.921 | 2 | 0.138 | 1.02 | 1.90 |
| Mg1–I1 | 2.922 | 2 | 0.137 | 1.02 | 1.90 |
| Mg2–I8 | 2.922 | 2 | 0.138 | 1.02 | 1.90 |
| Mg3–I1 | 2.923 | 2 | 0.137 | 1.02 | 1.90 |
| Mg1–I2 | 2.930 | 2 | 0.135 | 1.03 | 1.90 |
| Mg2–I1 | 2.931 | 2 | 0.135 | 1.03 | 1.91 |
| Mg2–I2 | 2.932 | 2 | 0.135 | 1.03 | 1.91 |
| Mg2–I4 | 2.933 | 2 | 0.135 | 1.03 | 1.91 |
| Mg1–I4 | 2.934 | 2 | 0.134 | 1.03 | 1.91 |
| Mg4–I5 | 2.936 | 2 | 0.134 | 1.03 | 1.91 |
| Mg4–I7 | 2.938 | 2 | 0.134 | 1.03 | 1.91 |
| Mg3–I4 | 2.939 | 2 | 0.133 | 1.03 | 1.91 |
| Mg1–I2 | 2.940 | 2 | 0.133 | 1.03 | 1.91 |

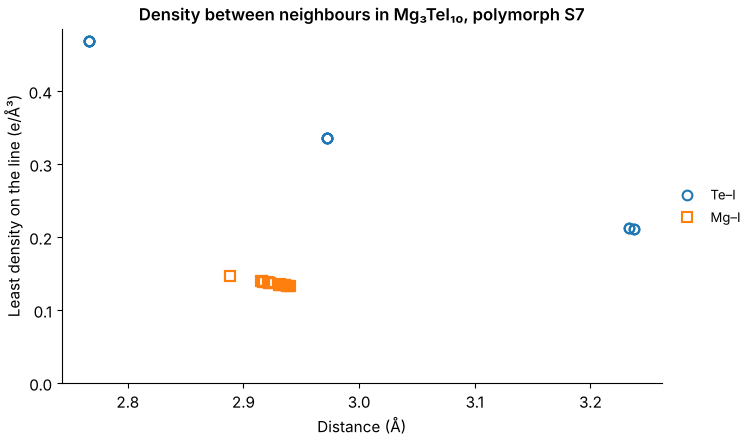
The least electron density on the straight line between each pair of neighbours, against their distance.

This is the density in e/Å³ along the densest contact of each pair of elements, against the share of the way from the first atom to the second.

| Share | Te–I, 2.77 Å | Mg–I, 2.89 Å |
| --- | --- | --- |
| 0.15 | 22.9 | 5.58 |
| 0.20 | 8.02 | 1.5 |
| 0.25 | 2.7 | 0.443 |
| 0.30 | 1.2 | 0.19 |
| 0.35 | 0.733 | 0.146 |
| 0.40 | 0.555 | 0.164 |
| 0.45 | 0.482 | 0.208 |
| 0.50 | 0.47 | 0.278 |
| 0.55 | 0.508 | 0.38 |
| 0.60 | 0.604 | 0.528 |
| 0.65 | 0.789 | 0.748 |
| 0.70 | 1.2 | 1.12 |
| 0.75 | 2.52 | 2.14 |
| 0.80 | 7.58 | 6.16 |
| 0.85 | 23.5 | 20.6 |

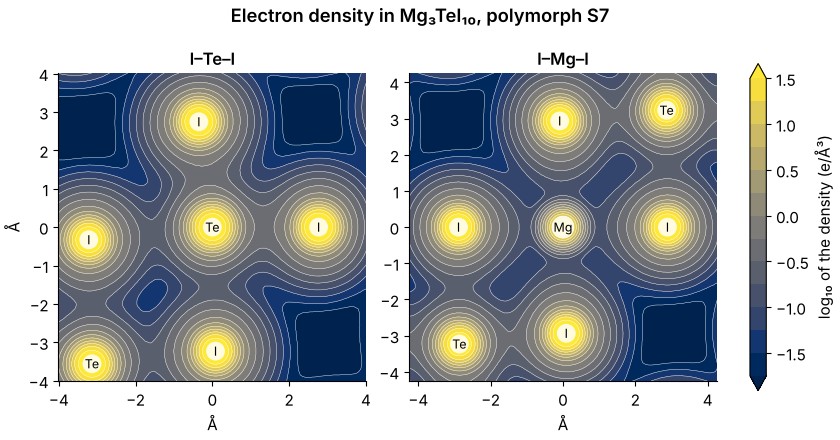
The density of all electrons in planes through I–Te–I and I–Mg–I, with contours a quarter of a decade apart. Atoms within 0.35 Å of a plane are labelled.

The electron localisation function, ELF, is near 1 where electrons pair, 0.5 in a uniform gas, and near 0 between closed shells. It was found from the smooth valence orbitals on a grid of 48×70×90 points, so it is only qualitative near a nucleus, and means nothing inside the cores. These are its values along the same lines.

| Share | Te–I | Mg–I |
| --- | --- | --- |
| 0.25 | 0.82 | 0.28 |
| 0.30 | 0.82 | 0.52 |
| 0.35 | 0.80 | 0.69 |
| 0.40 | 0.77 | 0.79 |
| 0.45 | 0.73 | 0.84 |
| 0.50 | 0.71 | 0.87 |
| 0.55 | 0.72 | 0.89 |
| 0.60 | 0.74 | 0.90 |
| 0.65 | 0.74 | 0.90 |
| 0.70 | 0.72 | 0.89 |
| 0.75 | 0.68 | 0.86 |

| Pair | Mean ELF where the density is least |
| --- | --- |
| Te–I | 0.56 |
| Mg–I | 0.67 |

Only the outer shell of Mg counts in this ELF, which raises it beside that element even where a bond is ionic. A high value there doesn't show covalent bonding.

Its maxima above 0.6 that lie over 0.45 Å from every nucleus mark bonding pairs, lone pairs, or the closed outer shell of an anion or a cation. One this close to a heavy atom can lie inside its core. In a void with almost no density the function is unreliable. Those over 0.5 Å beyond the nearest atom's covalent radius aren't listed. This is the highest beside each site.

| Nearest site | ELF | Fractional position | Distance (Å) | Next nearest | Its distance (Å) |
| --- | --- | --- | --- | --- | --- |
| I3 | 0.92 | 0.604 0.071 0.578 | 0.96 | Te | 3.05 |
| I9 | 0.92 | 0.083 0.000 0.578 | 0.99 | Te | 3.08 |
| I5 | 0.92 | 0.708 0.586 0.322 | 0.97 | Te | 3.24 |
| I7 | 0.92 | 0.562 0.271 0.322 | 1.01 | Te | 3.19 |
| Te | 0.92 | 0.896 0.343 0.522 | 0.75 | I6 | 2.51 |
| I8 | 0.91 | 0.938 0.571 0.189 | 0.96 | I6 | 3.50 |
| I10 | 0.91 | 0.271 0.829 0.811 | 0.97 | I9 | 3.49 |
| I1 | 0.91 | 0.667 0.629 0.811 | 0.96 | I6 | 3.43 |
| I2 | 0.91 | 0.125 0.971 0.189 | 0.94 | I3 | 3.47 |
| I4 | 0.91 | 0.542 0.771 0.189 | 0.93 | I9 | 3.49 |
| I6 | 0.91 | 0.979 0.586 0.689 | 0.95 | I10 | 3.43 |

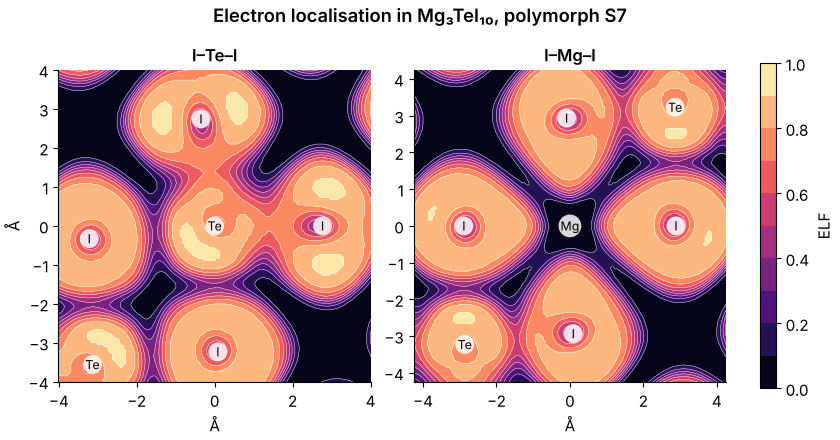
The electron localisation function of the valence electrons in planes through I–Te–I and I–Mg–I. Atoms within 0.35 Å of a plane are labelled, and values inside their cores mean nothing. Any specks or ragged edges where the density is low are numerical noise.

VASP averages an electron's electrostatic energy in the smooth density over a small sphere round each nucleus. Between atoms of one element, a lower energy tends to bind the core electrons more tightly. It isn't a core level, which also feels exchange and correlation, and the true shape of the atom's own shells inside its sphere. So calculated core levels can split by more or less. These are VASP's values in eV, with the atoms in order of atomic number.

```
 average (electrostatic) potential at core
       1 -42.4887       2 -42.4751       3 -42.4819       4 -42.4887       5 -42.2659
       6 -42.4751       7 -98.4174       8 -98.4174       9 -97.5022      10 -97.5118
      11 -97.6624      12 -97.5011      13 -97.4549      14 -97.6594      15 -97.4540
      16 -97.4549      17 -97.4777      18 -97.6655      19 -97.6655      20 -97.4540
      21 -97.4834      22 -97.6594      23 -97.6624      24 -97.4777      25 -97.5011
      26 -97.4834      27 -97.5022      28 -97.5118
```

| Site | Energy at the core (eV) | Below the element's mean (eV) | Madelung potential of the Bader charges (V) | Of the nominal charges (V) |
| --- | --- | --- | --- | --- |
| Mg1 | -42.489 | +0.04 | -9.43 | -13.22 |
| Mg2 | -42.475 | +0.03 | -9.40 | -13.05 |
| Mg3 | -42.482 | +0.04 | -9.40 | -13.01 |
| Mg4 | -42.266 | -0.18 | -10.31 | -11.01 |
| Te | -98.417 | 0.00 | -6.51 | -22.97 |
| I1 | -97.502 | -0.04 | +8.32 | +8.88 |
| I2 | -97.512 | -0.03 | +8.10 | +8.02 |
| I3 | -97.662 | +0.13 | -0.25 | +6.51 |
| I4 | -97.501 | -0.04 | +8.11 | +8.07 |
| I5 | -97.455 | -0.08 | +2.92 | +9.12 |
| I6 | -97.659 | +0.12 | +3.90 | +12.22 |
| I7 | -97.454 | -0.08 | +2.91 | +9.10 |
| I8 | -97.478 | -0.06 | +8.33 | +9.01 |
| I9 | -97.665 | +0.13 | -0.27 | +6.50 |
| I10 | -97.483 | -0.05 | +8.32 | +8.93 |

The Madelung potentials are Ewald sums over point charges at the other nuclei. A higher one binds electrons more tightly, but it leaves out the atom's own charge and the shapes of its neighbours, so it need not follow small shifts. Their energy, E = ½ Σ qV, is -3.23 eV per atom with the Bader charges and -9.10 with the nominal ones.

## Thermal expansion and heat capacity of polymorph S7

The phonons here are calculated in the learned interatomic potential that was used for the structure search.

A harmonic crystal doesn't expand. A real one does because its frequencies change with strain, so that straining it can lower the phonons' free energy at the cost of some elastic energy. Two routes are taken. The first expands to first order about the static structure, which gives every direction. The second finds the least of the free energy over several volumes, which also gives the bulk modulus against temperature, but it keeps the static shape of the cell at each volume. Neither includes the change of frequency that the phonons' own amplitudes bring.

### Polymorph S7

The structure (P-1, 28 atoms) was taken from DFT and relaxed again in the learned potential, since phonons need a structure at rest in the forces that are used. Its volume went from 37.201 to 36.145 Å³ per atom, a change of −2.8%, and the furthest that an atom moved within the cell was 0.036 Å. The conventional cell is then a = 7.167, b = 10.955 and c = 14.457 Å, with α = 71.0°, β = 80.4° and γ = 70.9°.

The force constants come from moving each of the 28 atoms of the primitive cell by ±0.02 Å along three axes, in a supercell of 168 atoms whose shortest repeat is 18.6 Å. On a mesh of 12×8×6 wave vectors, which avoids Γ, the frequencies reach 8.34 THz and average 3.15 THz. The lowest is 0.06 THz, so none on this mesh is imaginary.

The softest interpolated modes were calculated again in supercells that hold their wave vectors, which are given in the conventional cell's reciprocal axes.

| q | Atoms in the supercell | Lowest mode as interpolated (THz) | Calculated directly (THz) |
| --- | --- | --- | --- |
| (0, 0, −1/4) | 112 | 0.10i | 0.18 |

The mesh's modes are spread as follows, per atom of the crystal. Each mode is divided among the elements by their shares of its kinetic energy.

| Frequency (THz) | All | Mg | Te | I |
| --- | --- | --- | --- | --- |
| 0.00 to 0.28 | 0.0040 | 0.0002 | 0.0004 | 0.0034 |
| 0.28 to 0.56 | 0.0278 | 0.0011 | 0.0030 | 0.0236 |
| 0.56 to 0.83 | 0.0780 | 0.0027 | 0.0080 | 0.0673 |
| 0.83 to 1.11 | 0.1660 | 0.0049 | 0.0109 | 0.1503 |
| 1.11 to 1.39 | 0.1925 | 0.0055 | 0.0108 | 0.1762 |
| 1.39 to 1.67 | 0.2390 | 0.0083 | 0.0153 | 0.2153 |
| 1.67 to 1.95 | 0.2083 | 0.0120 | 0.0045 | 0.1918 |
| 1.95 to 2.22 | 0.3795 | 0.0084 | 0.0120 | 0.3591 |
| 2.22 to 2.50 | 0.2763 | 0.0071 | 0.0081 | 0.2611 |
| 2.50 to 2.78 | 0.1192 | 0.0039 | 0.0064 | 0.1089 |
| 2.78 to 3.06 | 0.1973 | 0.0044 | 0.0107 | 0.1822 |
| 3.06 to 3.34 | 0.1837 | 0.0005 | 0.0005 | 0.1827 |
| 3.34 to 3.62 | 0.0779 | 0.0018 | 0.0035 | 0.0725 |
| 3.62 to 3.89 | 0.0224 | 0.0046 | 0.0095 | 0.0083 |
| 3.89 to 4.17 | 0.0150 | 0.0022 | 0.0077 | 0.0051 |
| 4.17 to 4.45 | 0.0133 | 0.0010 | 0.0078 | 0.0044 |
| 4.45 to 4.73 | 0.0081 | 0.0010 | 0.0046 | 0.0025 |
| 4.73 to 5.01 | 0.0185 | 0.0004 | 0.0093 | 0.0087 |
| 5.01 to 5.28 | 0.1864 | 0.0997 | 0.0365 | 0.0502 |
| 5.28 to 5.56 | 0.1384 | 0.0900 | 0.0214 | 0.0270 |
| 5.56 to 5.84 | 0.0527 | 0.0357 | 0.0080 | 0.0089 |
| 5.84 to 6.12 | 0.0852 | 0.0726 | 0.0040 | 0.0086 |
| 6.12 to 6.40 | 0.0599 | 0.0467 | 0.0067 | 0.0066 |
| 6.40 to 6.67 | 0.0221 | 0.0197 | 0.0004 | 0.0020 |
| 6.67 to 6.95 | 0.0295 | 0.0270 | 0.0003 | 0.0022 |
| 6.95 to 7.23 | 0.0630 | 0.0548 | 0.0032 | 0.0051 |
| 7.23 to 7.51 | 0.0599 | 0.0555 | 0.0005 | 0.0040 |
| 7.51 to 7.79 | 0.0515 | 0.0482 | 0.0002 | 0.0031 |
| 7.79 to 8.06 | 0.0197 | 0.0185 | 0.0001 | 0.0012 |
| 8.06 to 8.34 | 0.0052 | 0.0047 | 0.0000 | 0.0005 |

#### Heat capacity and entropy

With x = hν/kT, a mode adds k·x²eˣ/(eˣ − 1)² to the heat capacity, k[x/(eˣ − 1) − ln(1 − e⁻ˣ)] to the entropy, and hν/2 + kT ln(1 − e⁻ˣ) to the free energy. These are averaged over the mesh, and given per atom. The mean square frequency is 13.69 THz², which corresponds to a Debye temperature of (h/k)·√(5⟨ν²⟩/3) = 229 K.

| T (K) | Free energy (meV) | Energy (meV) | Entropy (k) | Cv (k) | Cv (J/(g K)) |
| --- | --- | --- | --- | --- | --- |
| 0 | 19.54 | 19.54 | 0.0000 | 0.0000 | 0.0000 |
| 30 | 19.07 | 20.53 | 0.5619 | 1.0115 | 0.0801 |
| 40 | 18.44 | 21.56 | 0.9053 | 1.3781 | 0.1092 |
| 50 | 17.52 | 22.88 | 1.2447 | 1.6621 | 0.1317 |
| 75 | 13.98 | 27.02 | 2.0181 | 2.1410 | 0.1696 |
| 100 | 8.90 | 31.96 | 2.6758 | 2.4209 | 0.1918 |
| 125 | 2.52 | 37.38 | 3.2357 | 2.5907 | 0.2052 |
| 150 | −4.98 | 43.08 | 3.7183 | 2.6985 | 0.2137 |
| 200 | −22.79 | 55.00 | 4.5133 | 2.8194 | 0.2233 |
| 250 | −43.65 | 67.29 | 5.1497 | 2.8807 | 0.2282 |
| 300 | −67.01 | 79.79 | 5.6783 | 2.9157 | 0.2310 |
| 350 | −92.47 | 92.40 | 6.1295 | 2.9374 | 0.2327 |
| 400 | −119.75 | 105.09 | 6.5228 | 2.9517 | 0.2338 |
| 450 | −148.61 | 117.83 | 6.8710 | 2.9616 | 0.2346 |
| 500 | −178.90 | 130.61 | 7.1835 | 2.9688 | 0.2352 |
| 600 | −243.21 | 156.23 | 7.7256 | 2.9782 | 0.2359 |
| 700 | −311.82 | 181.92 | 8.1852 | 2.9839 | 0.2364 |
| 800 | −384.11 | 207.66 | 8.5839 | 2.9876 | 0.2366 |
| 900 | −459.62 | 233.41 | 8.9359 | 2.9902 | 0.2368 |
| 1000 | −538.01 | 259.19 | 9.2511 | 2.9920 | 0.2370 |

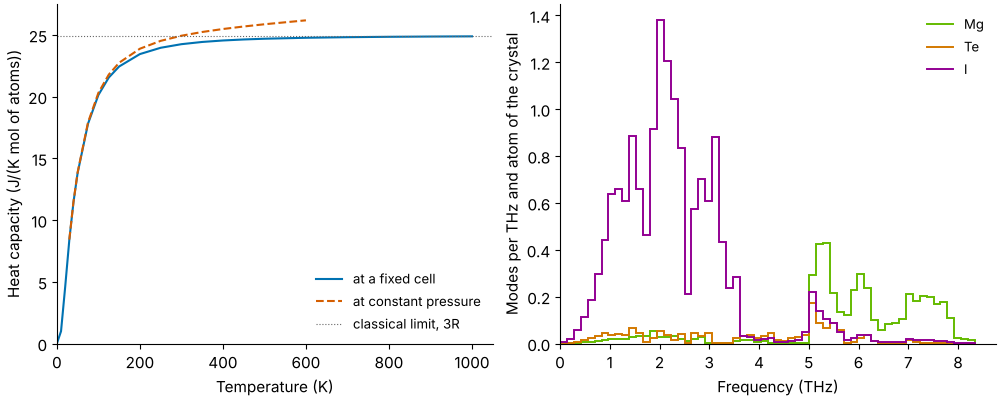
The lattice's heat capacity in S7 (left), and the density of the phonons from which it comes, divided among the elements by their shares of each mode's kinetic energy (right). The curve at constant pressure ends before the strain from warming passes 1.7% in the mean or 3% in one direction.

#### Stiffness

The cell was strained by ±0.6% in each of the six Voigt directions, with shears as engineering strains, and its atoms were relaxed each time. x, y and z are the Cartesian axes in which the conventional cell's unit vectors are a = (−1.000, 0.000, 0.000), b = (−0.327, −0.945, 0.000), c = (−0.166, −0.287, 0.944). Stresses are in GPa, and positive in tension.

| Strain | xx | yy | zz | yz | xz | xy | Energy (meV/atom) | Largest shift (Å) |
| --- | --- | --- | --- | --- | --- | --- | --- | --- |
| +xx | 0.241 | 0.071 | 0.035 | 0.000 | −0.006 | 0.000 | 0.166 | 0.009 |
| −xx | −0.252 | −0.075 | −0.037 | 0.000 | 0.006 | 0.000 | 0.170 | 0.009 |
| +yy | 0.071 | 0.229 | 0.037 | 0.000 | 0.007 | 0.000 | 0.158 | 0.011 |
| −yy | −0.074 | −0.245 | −0.039 | 0.000 | −0.006 | 0.000 | 0.165 | 0.010 |
| +zz | 0.034 | 0.036 | 0.133 | 0.000 | 0.001 | 0.000 | 0.093 | 0.009 |
| −zz | −0.038 | −0.041 | −0.147 | 0.000 | 0.000 | 0.000 | 0.099 | 0.009 |
| +yz | 0.000 | 0.000 | −0.002 | 0.033 | −0.001 | 0.007 | 0.023 | 0.009 |
| −yz | 0.000 | −0.001 | −0.002 | −0.033 | −0.001 | −0.007 | 0.023 | 0.009 |
| +xz | −0.006 | 0.006 | −0.001 | 0.000 | 0.032 | 0.000 | 0.022 | 0.009 |
| −xz | 0.006 | −0.007 | −0.002 | 0.000 | −0.029 | 0.000 | 0.021 | 0.010 |
| +xy | −0.002 | −0.001 | 0.000 | 0.007 | 0.000 | 0.087 | 0.060 | 0.008 |
| −xy | −0.002 | −0.001 | 0.000 | −0.007 | 0.000 | −0.087 | 0.060 | 0.008 |

Each column of the stiffness is the difference between two such stresses over 0.012. So C₁₁ = (0.241 − (−0.252))/0.012 = 41.1 GPa. Making the matrix symmetric and giving it the relaxed structure's symmetry changes no entry by more than 0.1 GPa.

| C (GPa) | xx | yy | zz | yz | xz | xy |
| --- | --- | --- | --- | --- | --- | --- |
| xx | 41.1 | 12.1 | 6.0 | 0.0 | −1.0 | 0.0 |
| yy | 12.1 | 39.5 | 6.4 | 0.0 | 1.1 | 0.0 |
| zz | 6.0 | 6.4 | 23.4 | 0.0 | 0.1 | 0.0 |
| yz | 0.0 | 0.0 | 0.0 | 5.4 | 0.0 | 1.1 |
| xz | −1.0 | 1.1 | 0.1 | 0.0 | 5.1 | 0.0 |
| xy | 0.0 | 0.0 | 0.0 | 1.1 | 0.0 | 14.6 |

Its least eigenvalue is 5.0 GPa, so it resists every strain. Its inverse is the compliance S, and one over the sum of S's upper left nine entries is the static bulk modulus under even pressure, 15.4 GPa.

#### Grüneisen parameters

The force constants were calculated again in each of the twelve strained cells. A mode with eigenvector e and angular frequency ω then has γᵢ = −⟨e|∂D/∂εᵢ|e⟩/(2ω²) = −∂ln ω/∂εᵢ, where D is the dynamical matrix, and its volume parameter is the mean of γ along x, y and z. The optical modes at Γ are these. Modes within 0.005 THz share their mean. No separate long-range electric term is added to the phonons, so the splitting of longitudinal from transverse optical modes is missing at Γ and rough near it.

| Mode | THz | Mostly | γ xx | γ yy | γ zz | γ volume |
| --- | --- | --- | --- | --- | --- | --- |
| 4 | 0.48 | I 87% | 2.54 | 2.36 | 9.04 | 4.65 |
| 5 | 0.51 | I 87% | 2.29 | 2.28 | 9.12 | 4.56 |
| 6 | 0.94 | I 92% | 2.15 | 1.94 | 4.16 | 2.75 |
| 7 | 1.08 | I 97% | 2.01 | 2.42 | 3.74 | 2.72 |
| 8 | 1.09 | I 86% | 3.67 | 2.71 | 0.83 | 2.40 |
| 9 | 1.10 | I 88% | 2.78 | 2.66 | 7.59 | 4.34 |
| 10 | 1.22 | I 99% | 2.12 | 1.70 | 1.95 | 1.93 |
| 11 | 1.27 | I 98% | 3.42 | 2.49 | 0.96 | 2.29 |
| 12 | 1.28 | I 94% | 3.42 | 2.49 | 0.96 | 2.29 |
| 13 | 1.29 | I 95% | 2.34 | 1.38 | 0.68 | 1.46 |
| 14 | 1.37 | I 89% | 0.47 | 2.06 | 1.15 | 1.23 |
| 15 | 1.40 | I 90% | 0.28 | 1.88 | 1.54 | 1.23 |
| 16 | 1.54 | I 85% | 0.89 | 1.77 | 1.41 | 1.36 |
| 17 | 1.58 | I 88% | 1.20 | 1.80 | 0.45 | 1.15 |
| 18 | 1.60 | I 80% | 1.26 | 2.25 | 1.68 | 1.73 |
| 19 | 1.62 | I 97% | 2.13 | 3.12 | 0.76 | 2.00 |
| 20 | 1.83 | I 98% | 1.41 | 0.22 | 0.81 | 0.81 |
| 21 | 1.87 | I 95% | 2.23 | 1.14 | 0.31 | 1.23 |
| 22 | 1.88 | I 96% | 1.43 | 0.45 | 0.39 | 0.76 |
| 23 | 1.89 | I 89% | 1.43 | 0.45 | 0.39 | 0.76 |
| 24 | 1.90 | I 94% | 1.89 | 0.83 | 0.56 | 1.09 |
| 25 | 1.92 | I 89% | 1.57 | 0.62 | 0.40 | 0.86 |
| 26 | 1.94 | I 100% | 0.01 | 1.55 | 1.00 | 0.85 |
| 27 | 1.95 | I 99% | 1.50 | 0.28 | 0.89 | 0.89 |
| 28 | 1.96 | I 80% | 0.05 | 0.59 | 0.75 | 0.47 |
| 29 | 2.02 | I 83% | 0.09 | 1.10 | −0.14 | 0.35 |
| 30 | 2.03 | I 96% | 0.92 | 0.84 | 1.29 | 1.02 |
| 31 | 2.05 | I 97% | 0.96 | 2.06 | 0.21 | 1.08 |
| 32 | 2.18 | I 98% | 1.56 | 1.01 | 0.91 | 1.16 |
| 33 | 2.24 | I 90% | 1.03 | 1.37 | 0.49 | 0.96 |
| 34 | 2.24 | I 92% | 1.29 | 1.74 | 0.64 | 1.22 |
| 35 | 2.25 | I 95% | 1.05 | 2.15 | 0.73 | 1.31 |
| 36 | 2.25 | I 96% | 1.05 | 2.15 | 0.73 | 1.31 |
| 37 | 2.27 | I 97% | 1.14 | 2.65 | 1.02 | 1.60 |
| 38 | 2.32 | I 94% | 1.32 | 0.43 | 1.04 | 0.93 |
| 39 | 2.34 | I 96% | 1.68 | 0.49 | 1.27 | 1.15 |
| 40 | 2.37 | I 93% | 1.09 | 0.86 | 1.06 | 1.00 |
| 41 | 2.40 | I 98% | 1.78 | −0.11 | 0.38 | 0.68 |
| 42 | 2.40 | I 91% | 0.93 | 1.06 | 0.40 | 0.79 |
| 43 | 2.42 | I 94% | 0.65 | 1.08 | 0.27 | 0.67 |
| 44 | 2.42 | I 95% | 1.33 | 0.72 | 0.46 | 0.84 |
| 45 | 2.43 | I 93% | 1.68 | 0.70 | 0.73 | 1.04 |
| 46 | 2.65 | I 77% | 0.69 | 1.19 | 0.63 | 0.84 |
| 47 | 2.68 | I 94% | 0.40 | 1.53 | 0.50 | 0.81 |
| 48 | 2.69 | I 94% | 0.45 | 1.47 | 0.56 | 0.83 |
| 49 | 2.80 | I 94% | 0.60 | 0.65 | 0.41 | 0.55 |
| 50 | 2.80 | I 94% | 0.60 | 0.65 | 0.41 | 0.55 |
| 51 | 2.92 | I 80% | 0.82 | 1.47 | 0.82 | 1.04 |
| 52 | 2.94 | I 90% | 0.84 | 0.98 | 0.77 | 0.86 |
| 53 | 2.99 | I 97% | 0.75 | 0.74 | 0.74 | 0.75 |
| 54 | 3.14 | I 100% | 0.48 | 1.08 | 0.60 | 0.72 |
| 55 | 3.14 | I 100% | 0.48 | 1.08 | 0.60 | 0.72 |
| 56 | 3.15 | I 99% | 1.48 | 0.74 | 0.41 | 0.88 |
| 57 | 3.16 | I 99% | 1.63 | 0.68 | 0.43 | 0.91 |
| 58 | 3.31 | I 100% | 0.74 | 0.69 | 0.83 | 0.75 |
| 59 | 3.42 | I 99% | 1.04 | 0.20 | 0.45 | 0.57 |
| 60 | 3.51 | I 99% | 1.07 | 0.39 | 0.60 | 0.69 |
| 61 | 3.56 | I 42% | 1.71 | 2.04 | 0.57 | 1.44 |
| 62 | 4.29 | Te 66% | 0.84 | 0.13 | 0.30 | 0.43 |
| 63 | 4.92 | I 58% | −0.02 | 0.31 | 0.38 | 0.22 |
| 64 | 5.04 | Te 51% | 0.15 | 0.45 | 0.33 | 0.31 |
| 65 | 5.08 | Mg 88% | 1.39 | 2.96 | 0.41 | 1.59 |
| 66 | 5.14 | Mg 86% | 2.90 | 1.69 | 0.53 | 1.71 |
| 67 | 5.14 | Mg 88% | 2.90 | 1.69 | 0.53 | 1.71 |
| 68 | 5.31 | Mg 88% | 0.76 | 3.23 | 0.63 | 1.54 |
| 69 | 5.31 | Mg 90% | 2.67 | 0.55 | 0.74 | 1.32 |
| 70 | 5.36 | Te 48% | 0.60 | 0.45 | 0.34 | 0.46 |
| 71 | 5.42 | Mg 90% | 0.43 | 2.89 | 0.85 | 1.39 |
| 72 | 5.51 | Te 54% | 0.20 | 0.31 | 0.34 | 0.28 |
| 73 | 5.89 | Mg 91% | 1.26 | 1.30 | 0.54 | 1.03 |
| 74 | 5.90 | Mg 91% | 0.71 | 2.10 | 0.57 | 1.13 |
| 75 | 5.91 | Mg 91% | 0.63 | 2.31 | 0.57 | 1.17 |
| 76 | 6.09 | Mg 89% | 3.36 | −0.42 | 0.38 | 1.11 |
| 77 | 6.20 | Mg 88% | 2.98 | −0.35 | 0.47 | 1.03 |
| 78 | 6.22 | Mg 67% | 0.91 | 0.87 | 0.29 | 0.69 |
| 79 | 7.02 | Mg 82% | 0.95 | 0.49 | 0.33 | 0.59 |
| 80 | 7.08 | Mg 95% | 0.97 | 1.07 | 0.27 | 0.77 |
| 81 | 7.11 | Mg 90% | 0.94 | 0.78 | 0.33 | 0.68 |
| 82 | 7.21 | Mg 94% | 0.60 | 1.27 | 0.37 | 0.75 |
| 83 | 7.25 | Mg 94% | 0.37 | 1.47 | 0.41 | 0.75 |
| 84 | 8.37 | Mg 90% | 1.15 | 1.13 | −0.01 | 0.76 |

Over the whole mesh, with the branches numbered by frequency at each wave vector:

| Branch | Range (THz) | Mean γ | Its standard deviation | Heat capacity at 300 K (k) | Mostly |
| --- | --- | --- | --- | --- | --- |
| 1 | 0.06 to 0.83 | 3.76 | 1.33 | 0.996 | I 86% |
| 2 | 0.13 to 0.87 | 3.30 | 0.56 | 0.999 | I 85% |
| 3 | 0.21 to 0.98 | 3.07 | 0.65 | 0.999 | I 87% |
| 4 | 0.40 to 1.01 | 2.88 | 0.60 | 0.998 | I 88% |
| 5 | 0.48 to 1.03 | 2.82 | 0.57 | 0.998 | I 90% |
| 6 | 0.78 to 1.12 | 2.70 | 0.58 | 0.998 | I 91% |
| 7 | 0.91 to 1.16 | 2.56 | 0.59 | 0.998 | I 91% |
| 8 | 1.00 to 1.20 | 2.16 | 0.50 | 0.997 | I 91% |
| 9 | 1.03 to 1.24 | 1.92 | 0.40 | 0.997 | I 91% |
| 10 | 1.09 to 1.28 | 1.81 | 0.33 | 0.997 | I 91% |
| 11 | 1.19 to 1.36 | 1.70 | 0.25 | 0.997 | I 91% |
| 12 | 1.22 to 1.41 | 1.70 | 0.35 | 0.996 | I 92% |
| 13 | 1.26 to 1.44 | 1.65 | 0.37 | 0.996 | I 92% |
| 14 | 1.31 to 1.46 | 1.45 | 0.21 | 0.996 | I 92% |
| 15 | 1.35 to 1.50 | 1.39 | 0.20 | 0.996 | I 90% |
| 16 | 1.41 to 1.54 | 1.40 | 0.22 | 0.995 | I 89% |
| 17 | 1.45 to 1.58 | 1.30 | 0.22 | 0.995 | I 91% |
| 18 | 1.49 to 1.61 | 1.27 | 0.15 | 0.995 | I 91% |
| 19 | 1.53 to 1.68 | 1.34 | 0.18 | 0.995 | I 89% |
| 20 | 1.58 to 1.82 | 1.25 | 0.17 | 0.994 | I 90% |
| 21 | 1.63 to 1.88 | 1.04 | 0.21 | 0.993 | I 92% |
| 22 | 1.66 to 1.90 | 0.91 | 0.23 | 0.993 | I 92% |
| 23 | 1.71 to 1.92 | 0.87 | 0.16 | 0.993 | I 92% |
| 24 | 1.77 to 1.94 | 0.94 | 0.17 | 0.993 | I 92% |
| 25 | 1.81 to 1.97 | 0.94 | 0.12 | 0.992 | I 93% |
| 26 | 1.85 to 2.00 | 0.95 | 0.17 | 0.992 | I 94% |
| 27 | 1.88 to 2.03 | 0.98 | 0.21 | 0.992 | I 94% |
| 28 | 1.91 to 2.04 | 0.99 | 0.18 | 0.992 | I 95% |
| 29 | 1.96 to 2.08 | 0.95 | 0.16 | 0.991 | I 94% |
| 30 | 1.98 to 2.12 | 0.98 | 0.18 | 0.991 | I 94% |
| 31 | 2.03 to 2.13 | 0.95 | 0.15 | 0.991 | I 93% |
| 32 | 2.05 to 2.18 | 0.86 | 0.17 | 0.991 | I 93% |
| 33 | 2.05 to 2.23 | 0.95 | 0.18 | 0.990 | I 94% |
| 34 | 2.08 to 2.24 | 0.96 | 0.18 | 0.990 | I 95% |
| 35 | 2.12 to 2.26 | 1.01 | 0.24 | 0.990 | I 95% |
| 36 | 2.14 to 2.29 | 1.01 | 0.23 | 0.990 | I 95% |
| 37 | 2.15 to 2.30 | 1.06 | 0.23 | 0.989 | I 96% |
| 38 | 2.17 to 2.32 | 1.09 | 0.23 | 0.989 | I 96% |
| 39 | 2.18 to 2.35 | 1.05 | 0.23 | 0.989 | I 96% |
| 40 | 2.24 to 2.41 | 1.04 | 0.22 | 0.989 | I 96% |
| 41 | 2.29 to 2.47 | 1.04 | 0.21 | 0.988 | I 95% |
| 42 | 2.37 to 2.49 | 1.11 | 0.12 | 0.988 | I 92% |
| 43 | 2.39 to 2.51 | 1.12 | 0.13 | 0.987 | I 92% |
| 44 | 2.41 to 2.57 | 1.09 | 0.20 | 0.987 | I 95% |
| 45 | 2.42 to 2.69 | 0.81 | 0.16 | 0.986 | I 95% |
| 46 | 2.56 to 2.75 | 0.81 | 0.11 | 0.985 | I 88% |
| 47 | 2.65 to 2.80 | 0.73 | 0.12 | 0.984 | I 91% |
| 48 | 2.68 to 2.82 | 0.67 | 0.12 | 0.984 | I 93% |
| 49 | 2.77 to 2.88 | 0.65 | 0.13 | 0.983 | I 92% |
| 50 | 2.79 to 2.91 | 0.72 | 0.13 | 0.983 | I 93% |
| 51 | 2.90 to 2.95 | 1.00 | 0.08 | 0.982 | I 86% |
| 52 | 2.94 to 2.98 | 0.78 | 0.07 | 0.981 | I 97% |
| 53 | 2.98 to 3.07 | 0.97 | 0.07 | 0.981 | I 92% |
| 54 | 3.07 to 3.18 | 0.80 | 0.08 | 0.979 | I 100% |
| 55 | 3.11 to 3.19 | 0.76 | 0.07 | 0.979 | I 100% |
| 56 | 3.15 to 3.21 | 0.73 | 0.06 | 0.979 | I 100% |
| 57 | 3.17 to 3.26 | 0.79 | 0.08 | 0.978 | I 100% |
| 58 | 3.20 to 3.30 | 0.83 | 0.08 | 0.978 | I 100% |
| 59 | 3.41 to 3.51 | 0.58 | 0.01 | 0.975 | I 98% |
| 60 | 3.45 to 3.53 | 0.62 | 0.06 | 0.974 | I 98% |
| 61 | 3.58 to 4.03 | 1.14 | 0.19 | 0.970 | Te 43% |
| 62 | 4.09 to 4.87 | 0.55 | 0.18 | 0.959 | Te 58% |
| 63 | 4.92 to 5.07 | 0.72 | 0.62 | 0.948 | I 40% |
| 64 | 5.04 to 5.14 | 0.80 | 0.50 | 0.947 | I 36% |
| 65 | 5.08 to 5.19 | 0.96 | 0.48 | 0.946 | Mg 46% |
| 66 | 5.13 to 5.23 | 1.26 | 0.43 | 0.945 | Mg 65% |
| 67 | 5.16 to 5.27 | 1.32 | 0.39 | 0.944 | Mg 71% |
| 68 | 5.24 to 5.33 | 1.15 | 0.35 | 0.943 | Mg 66% |
| 69 | 5.29 to 5.36 | 1.15 | 0.35 | 0.942 | Mg 69% |
| 70 | 5.33 to 5.45 | 1.29 | 0.32 | 0.940 | Mg 77% |
| 71 | 5.42 to 5.58 | 0.99 | 0.47 | 0.938 | Mg 57% |
| 72 | 5.46 to 5.75 | 0.83 | 0.45 | 0.936 | Mg 46% |
| 73 | 5.55 to 6.06 | 1.12 | 0.26 | 0.932 | Mg 80% |
| 74 | 5.78 to 6.15 | 1.06 | 0.14 | 0.928 | Mg 86% |
| 75 | 5.87 to 6.20 | 0.97 | 0.13 | 0.926 | Mg 83% |
| 76 | 5.94 to 6.31 | 0.94 | 0.13 | 0.923 | Mg 81% |
| 77 | 5.99 to 6.76 | 0.88 | 0.12 | 0.919 | Mg 80% |
| 78 | 6.14 to 6.96 | 0.85 | 0.13 | 0.912 | Mg 87% |
| 79 | 6.69 to 7.19 | 0.68 | 0.17 | 0.902 | Mg 89% |
| 80 | 6.90 to 7.42 | 0.64 | 0.10 | 0.898 | Mg 88% |
| 81 | 7.01 to 7.46 | 0.68 | 0.07 | 0.895 | Mg 91% |
| 82 | 7.19 to 7.58 | 0.68 | 0.05 | 0.890 | Mg 93% |
| 83 | 7.29 to 7.78 | 0.68 | 0.05 | 0.885 | Mg 93% |
| 84 | 7.69 to 8.34 | 0.69 | 0.07 | 0.878 | Mg 93% |

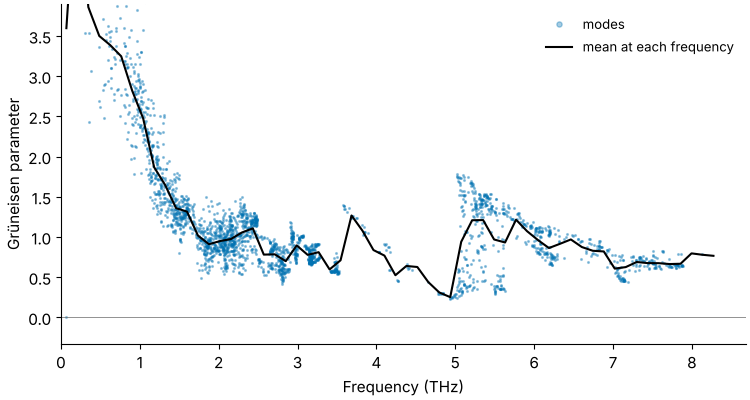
The volume Grüneisen parameters of 2,500 modes of S7 picked at random from the mesh, of which 16 lie outside the plot. A positive one softens as the crystal swells. Modes with a negative one hold 0.0% of the heat capacity at 300 K.

#### Expansion to first order

Warming at a fixed cell builds up a thermal pressure, positive in compression, whose slope with temperature is Σ c·γᵢ/V over the modes, where c is a mode's heat capacity. Letting the cell yield turns that into α = S·Σ c·γ/V. At 300 K, Cv = 2.9157 k per atom and V = 36.145 Å³ per atom, so Cv/V = 1.1137 MPa/K.

| Direction | γ, weighted by heat capacity | Thermal pressure's slope (MPa/K) | α (10⁻⁶/K) |
| --- | --- | --- | --- |
| xx | 1.338 | 1.490 | 24.45 |
| yy | 1.319 | 1.469 | 24.70 |
| zz | 0.925 | 1.031 | 31.11 |
| yz | −0.002 | −0.002 | −0.40 |
| xz | 0.000 | 0.000 | −0.96 |
| xy | −0.002 | −0.002 | −0.11 |

The first three add up to a volume coefficient of 80.3×10⁻⁶/K, and the shears are engineering strains. The tensor's principal values are 24.4, 24.7, 31.1×10⁻⁶/K. Zero-point motion alone swells the static cell by 0.49% in volume. The heat capacity at constant pressure adds T·V·α·C·α, which is 0.0823 k per atom at 300 K.

| T (K) | γ = αBV/Cv | α along a (10⁻⁶/K) | along b | along c | α volume | Volume over the static one (%) | Cp (J/(K mol of atoms)) |
| --- | --- | --- | --- | --- | --- | --- | --- |
| 30 | 1.552 | 10.06 | 9.76 | 18.13 | 38.88 | 0.539 | 8.426 |
| 40 | 1.405 | 12.86 | 12.69 | 21.44 | 47.95 | 0.582 | 11.489 |
| 50 | 1.324 | 14.97 | 14.92 | 23.67 | 54.49 | 0.634 | 13.870 |
| 75 | 1.223 | 18.56 | 18.65 | 26.81 | 64.84 | 0.784 | 17.911 |
| 100 | 1.177 | 20.68 | 20.83 | 28.34 | 70.57 | 0.954 | 20.302 |
| 125 | 1.153 | 21.97 | 22.15 | 29.19 | 73.95 | 1.135 | 21.780 |
| 150 | 1.138 | 22.79 | 22.98 | 29.69 | 76.07 | 1.323 | 22.742 |
| 200 | 1.123 | 23.71 | 23.90 | 30.24 | 78.41 | 1.710 | 23.876 |
| 250 | 1.116 | 24.18 | 24.37 | 30.50 | 79.59 | 2.105 | 24.512 |
| 300 | 1.112 | 24.45 | 24.64 | 30.65 | 80.26 | 2.505 | 24.927 |
| 350 | 1.109 | 24.62 | 24.81 | 30.74 | 80.67 | 2.907 | 25.230 |
| 400 | 1.108 | 24.73 | 24.92 | 30.81 | 80.94 | 3.311 | 25.471 |
| 450 | 1.106 | 24.80 | 24.99 | 30.85 | 81.13 | 3.717 | 25.675 |
| 500 | 1.106 | 24.86 | 25.05 | 30.88 | 81.27 | 4.123 | 25.855 |
| 600 | 1.105 | 24.93 | 25.12 | 30.92 | 81.45 | 4.936 | 26.174 |

Under 30 K the mesh is too coarse for the few modes that count. By 700 K the strain from warming has passed 1.7% in the mean or 3% in one direction, and a theory of first order gives no value.

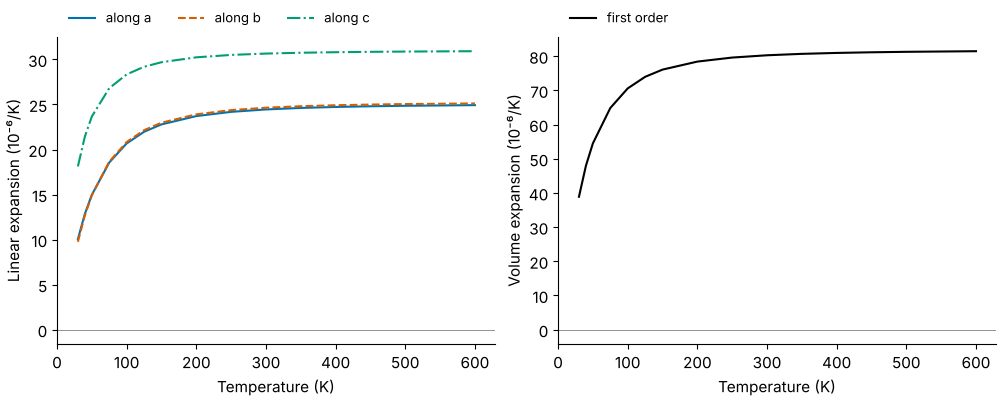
The coefficients of thermal expansion of S7, along the conventional cell's axes to first order (left) and of its volume (right). The first-order curves end before the strain from warming passes 1.7% in the mean or 3% in one direction.

#### The quasi-harmonic approximation over volume

At each of these volumes the cell's shape and the atoms were relaxed in the static potential, and the phonons were calculated again. Energies are in meV per atom, the static one being measured from the static minimum.

| Change (%) | Volume (Å³/atom) | Static energy | Static pressure (GPa) | Lowest mode (THz) | Mean (THz) | Phonons' free energy at 0 K | 300 K | 600 K | 900 K | In the fit |
| --- | --- | --- | --- | --- | --- | --- | --- | --- | --- | --- |
| −3.5 | 34.880 | 2.40 | 0.643 | 0.13 | 3.255 | 20.20 | −63.84 | −236.98 | −450.31 | no |
| −2.0 | 35.422 | 0.75 | 0.341 | 0.12 | 3.208 | 19.90 | −65.24 | −239.73 | −454.42 | no |
| −1.0 | 35.783 | 0.18 | 0.162 | 0.10 | 3.178 | 19.72 | −66.14 | −241.50 | −457.07 | no |
| 0.0 | 36.145 | 0.00 | 0.000 | 0.06 | 3.150 | 19.54 | −67.01 | −243.21 | −459.62 | no |
| 1.0 | 36.506 | 0.17 | −0.146 | 0.05i | 3.124 | 19.38 | −67.87 | −244.90 | −462.16 | no |
| 2.0 | 36.868 | 0.65 | −0.278 | 0.08i | 3.100 | 19.23 | −68.65 | −246.44 | −464.44 | no |
| 3.5 | 37.410 | 1.89 | −0.448 | 0.12i | 3.067 | 19.02 | −69.77 | −248.64 | −467.72 | no |
| 5.0 | 37.952 | 3.65 | −0.588 | 0.17i | 3.037 | 18.84 | −70.75 | −250.55 | −470.56 | no |
| 7.0 | 38.675 | 6.64 | −0.730 | 0.22i | 3.005 | 18.64 | −71.98 | −252.97 | −474.16 | no |
| 9.5 | 39.578 | 11.11 | −0.841 | 0.27i | 2.975 | 18.45 | −73.20 | −255.30 | −477.57 | no |

Modes that are imaginary or under 0.1 THz are left out of the sums, and take their entropy with them. So the fit uses the longest run of volumes round the static one in which a real lowest mode keeps a third of its frequency, the share that is left out changes by under 0.05%, the cell relaxed, and the results lie on smooth curves.

Fewer than five volumes remain, or the least free energy lies outside them even at 0 K, so this route gives no value.

#### Error bars

The first-order calculation was repeated with a supercell of 84 atoms, a mesh of 10×6×4 and strains of ±1.0%. Its lowest mode is 0.36i THz. At 300 K the two runs give the following.

| Run | α along a (10⁻⁶/K) | along b | along c | α volume | γ = αBV/Cv | Static B (GPa) | Cp (J/(K mol of atoms)) | Entropy (J/(K mol of atoms)) |
| --- | --- | --- | --- | --- | --- | --- | --- | --- |
| Main | 24.45 | 24.64 | 30.65 | 80.26 | 1.11 | 15.43 | 24.93 | 47.21 |
| Repeated | 24.67 | 24.33 | 30.44 | 80.52 | 1.12 | 15.44 | 24.90 | 47.14 |

The potential was tested against r²SCAN+rVV10 in a cell of 28 atoms of S7, at rest and with every atom moved at random by about 0.06 Å along each axis, one way and then the opposite way. The part of the forces that changes sign is harmonic, and the part that keeps its sign is anharmonic.

| Part | DFT's rms force (eV/Å) | The potential's over DFT's, by least squares | Rms miss |
| --- | --- | --- | --- |
| Harmonic | 0.2775 | 0.96 | 5% |
| Anharmonic | 0.0657 | 1.00 | 3% |

Scaling each set of constants to match DFT gives a further row. The expansion goes as the cubic constants over the square of the harmonic ones, γ as their plain ratio, B as the harmonic ones, and the entropy as −1.5R times their logarithm.

| Value | Source | Arithmetic | Change |
| --- | --- | --- | --- |
| Volume expansion, first order (10⁻⁶/K) | supercell, mesh and strain | 80.52 − 80.26 | 0.26 |
| Volume expansion, first order (10⁻⁶/K) | the potential against DFT | 80.26 × (0.96²/1.00 − 1) | −6.29 |
| Grüneisen parameter, αBV/Cv | supercell, mesh and strain | 1.12 − 1.11 | 0.01 |
| Grüneisen parameter, αBV/Cv | the potential against DFT | 1.11 × (0.96/1.00 − 1) | −0.04 |
| Cp (J/(K mol of atoms)) | supercell, mesh and strain | 24.90 − 24.93 | −0.03 |
| Cp (J/(K mol of atoms)) | the expansion's bar | 2 × 6.30/80.26 × 0.68, which is Cp − Cv | 0.11 |
| Vibrational entropy (J/(K mol of atoms)) | supercell, mesh and strain | 47.14 − 47.21 | −0.07 |
| Vibrational entropy (J/(K mol of atoms)) | the potential against DFT | 1.5R × ln 0.96 | −0.51 |
| Static bulk modulus (GPa) | supercell, mesh and strain | 15.44 − 15.43 | 0.01 |
| Static bulk modulus (GPa) | the potential against DFT | 15.43 × (1/0.96 − 1) | 0.64 |

A value's bar is the root of the sum of the squares of its changes, and at least one in the last place that is printed.

### The polymorph's values

| At 300 K | Value | Error bar | The bar covers |
| --- | --- | --- | --- |
| Volume expansion, first order (10⁻⁶/K) | 80.3 | ±6.3 | supercell, mesh and strain; the potential against DFT |
| Grüneisen parameter, αBV/Cv | 1.11 | ±0.04 | supercell, mesh and strain; the potential against DFT |
| Cp (J/(K mol of atoms)) | 24.93 | ±0.11 | supercell, mesh and strain; the expansion's bar |
| Vibrational entropy (J/(K mol of atoms)) | 47.21 | ±0.51 | supercell, mesh and strain; the potential against DFT |
| Static bulk modulus (GPa) | 15.4 | ±0.6 | supercell, mesh and strain; the potential against DFT |
| Cp (J/(g K)) | 0.237 | ±0.001 | supercell, mesh and strain; the expansion's bar |
| Debye temperature of the hot limit, from the mean square frequency (K) | 229 | not calculated | nothing |

The linear expansion of S7 at 300 K, to first order and in 10⁻⁶/K, is:

| Run | Along a | Along b | Along c | Least principal value | Middle | Greatest |
| --- | --- | --- | --- | --- | --- | --- |
| Main | 24.5 | 24.6 | 30.7 | 24.4 | 24.7 | 31.1 |
| Repeated with other settings | 24.7 | 24.3 | 30.4 | 24.3 | 24.5 | 31.7 |

As a test, six supercells were drawn from the harmonic phonons' own distribution of displacements, with zero-point motion. This is the rms force that the harmonic constants miss in them, as a share of the whole, at the first of 100, 300 and 600 K where it passes 40%. A large share need not shift an element's mean frequency much.

| T (K) | All atoms of S7 | Mg | Te | I |
| --- | --- | --- | --- | --- |
| 600 | 42% | 47% | 35% | 40% |

No bar covers anharmonicity beyond the quasi-harmonic level or the functional's error. The test against DFT enters only as overall ratios of the forces in a fixed cell, and strains nothing, so the potential's error can be far over these bars, most of all in the bulk modulus. For S7 the route over volume gave too little to compare with, so the expansion's bar lacks the two theories' difference, which may be its largest part. With the force constants interpolated between the supercell's own wave vectors, S7 has imaginary modes down to 0.10i THz, which are left out of any sum that meets them. At q = (0, 0, −1/4) in the conventional cell's reciprocal axes, interpolation gives 0.10i THz, and a supercell that holds that wave vector gives 0.18 THz. So that mode is an artefact of the interpolation. In S7 42% of the rms force at 600 K isn't harmonic, so its values at that temperature and above are rough. No separate long-range electric term is added to the phonons, so the splitting of longitudinal from transverse optical modes is missing at Γ and rough near it. Values above room temperature assume that the phase survives.

## Thermal conductivity of the lattice of polymorph S7

The phonons here are calculated in the learned interatomic potential that was used for the structure search.

Phonons carry heat in two ways. Each mode travels as a particle until it is scattered, which gives κ = Σ c·v·v·τ/V from its heat capacity c, group velocity v and lifetime τ. Where branches lie closer together than their widths, heat also passes between them like a wave. That second part, the coherence, comes from the terms of the Green–Kubo formula that join two different branches at one wave vector, each weighted by a Lorentzian of their difference in frequency with the sum of their widths. It is negligible in simple crystals, but its share grows with temperature, and it can dominate in large or soft cells. Both need the modes' widths, and so the cubic part of the energy.

### Polymorph S7

The structure (28 atoms in the primitive cell) is at rest in the potential, and its harmonic constants come from a supercell of 168 atoms.

#### How anharmonic it is

Six supercells were drawn at each temperature from the harmonic phonons' own distribution of displacements, with zero-point motion and without modes under 0.3 THz. The measure is the rms of the force that the harmonic constants miss, over the rms of the whole force. Perturbation theory is taken here to be rough where that passes 0.4.

| T (K) | All atoms | Mg | Te | I |
| --- | --- | --- | --- | --- |
| 100 | 0.196 | 0.221 | 0.123 | 0.199 |
| 300 | 0.288 | 0.339 | 0.221 | 0.285 |
| 600 | 0.417 | 0.475 | 0.354 | 0.405 |

#### Third-order force constants

Each atom of the primitive cell was moved by ±0.03 Å along each axis, together with each atom within 6.91 Å of it, in a supercell of 84 atoms. That took 37,440 supercells. From the force F on a third atom, Φ = −[F(+,+) − F(+,−) − F(−,+) + F(−,−)]/(4h²), where h is the step. The constants were kept for the 20,620 ordered sets of three atoms, the first in the primitive cell, that all lie within that range of one another. They should not depend on the order of the three, and averaging over the orders changed them by 1.04%. They should also sum to zero over any one atom, since moving the whole crystal costs nothing. The cut-off breaks that rule slightly, and restoring it changed them by 1.64%.

#### Widths

A mode decays into two others, or merges with one, at a rate given by the golden rule, and its width is that rate over 2π. The sum runs over a mesh of 192 wave vectors, of which 100 are distinct, with tetrahedra for the conservation of energy. Natural isotopes add a width that doesn't depend on temperature. Widths here are full widths in THz, and a lifetime is τ = 1/(2π × width). These are the optical modes at Γ. The rule fails for a mode that is wider than its frequency, and overstates the isotopes' width in a flat branch. No separate long-range electric term is added to the phonons, so the splitting of longitudinal from transverse optical modes is missing at Γ and rough near it.

| Mode | THz | Width at 100 K | 300 K | 600 K | From isotopes | Lifetime at 300 K (ps) |
| --- | --- | --- | --- | --- | --- | --- |
| 4 | 0.48 | 0.0053 | 0.0163 | 0.0325 | 0.0000 | 9.79 |
| 5 | 0.51 | 0.0051 | 0.0156 | 0.0312 | 0.0000 | 10.2 |
| 6 | 0.94 | 0.0081 | 0.0252 | 0.0507 | 0.0000 | 6.30 |
| 7 | 1.08 | 0.0084 | 0.0263 | 0.0527 | 0.0000 | 6.06 |
| 8 | 1.09 | 0.0064 | 0.0201 | 0.0405 | 0.0000 | 7.89 |
| 9 | 1.10 | 0.0061 | 0.0189 | 0.0378 | 0.0000 | 8.44 |
| 10 | 1.22 | 0.0065 | 0.0205 | 0.0411 | 0.0000 | 7.78 |
| 11 | 1.27 | 0.0075 | 0.0234 | 0.0469 | 0.0000 | 6.81 |
| 12 | 1.28 | 0.0056 | 0.0179 | 0.0360 | 0.0000 | 8.89 |
| 13 | 1.29 | 0.0050 | 0.0163 | 0.0329 | 0.0000 | 9.75 |
| 14 | 1.37 | 0.0052 | 0.0188 | 0.0384 | 0.0000 | 8.47 |
| 15 | 1.40 | 0.0055 | 0.0199 | 0.0408 | 0.0000 | 7.99 |
| 16 | 1.54 | 0.0103 | 0.0366 | 0.0747 | 0.0001 | 4.34 |
| 17 | 1.58 | 0.0076 | 0.0239 | 0.0480 | 0.0001 | 6.65 |
| 18 | 1.60 | 0.0150 | 0.0460 | 0.0922 | 0.0000 | 3.46 |
| 19 | 1.62 | 0.0140 | 0.0429 | 0.0859 | 0.0000 | 3.71 |
| 20 | 1.83 | 0.0100 | 0.0326 | 0.0660 | 0.0000 | 4.88 |
| 21 | 1.87 | 0.0118 | 0.0515 | 0.1074 | 0.0000 | 3.09 |
| 22 | 1.88 | 0.0076 | 0.0265 | 0.0541 | 0.0000 | 5.99 |
| 23 | 1.89 | 0.0040 | 0.0139 | 0.0282 | 0.0001 | 11.4 |
| 24 | 1.90 | 0.0090 | 0.0343 | 0.0706 | 0.0000 | 4.64 |
| 25 | 1.92 | 0.0055 | 0.0175 | 0.0353 | 0.0001 | 9.04 |
| 26 | 1.94 | 0.0272 | 0.1335 | 0.2813 | 0.0000 | 1.19 |
| 27 | 1.95 | 0.0239 | 0.1173 | 0.2473 | 0.0000 | 1.36 |
| 28 | 1.96 | 0.0079 | 0.0252 | 0.0507 | 0.0001 | 6.31 |
| 29 | 2.02 | 0.0074 | 0.0238 | 0.0478 | 0.0001 | 6.67 |
| 30 | 2.03 | 0.0152 | 0.0480 | 0.0966 | 0.0000 | 3.32 |
| 31 | 2.05 | 0.0287 | 0.1067 | 0.2184 | 0.0000 | 1.49 |
| 32 | 2.18 | 0.0263 | 0.0988 | 0.2026 | 0.0000 | 1.61 |
| 33 | 2.24 | 0.0131 | 0.0547 | 0.1136 | 0.0000 | 2.91 |
| 34 | 2.24 | 0.0161 | 0.0698 | 0.1455 | 0.0000 | 2.28 |
| 35 | 2.25 | 0.0212 | 0.1001 | 0.2105 | 0.0000 | 1.59 |
| 36 | 2.25 | 0.0193 | 0.0906 | 0.1904 | 0.0000 | 1.76 |
| 37 | 2.27 | 0.0301 | 0.1352 | 0.2826 | 0.0000 | 1.18 |
| 38 | 2.32 | 0.0092 | 0.0354 | 0.0729 | 0.0000 | 4.50 |
| 39 | 2.34 | 0.0094 | 0.0366 | 0.0755 | 0.0000 | 4.35 |
| 40 | 2.37 | 0.0104 | 0.0365 | 0.0746 | 0.0000 | 4.35 |
| 41 | 2.40 | 0.0088 | 0.0379 | 0.0790 | 0.0000 | 4.20 |
| 42 | 2.40 | 0.0083 | 0.0279 | 0.0565 | 0.0001 | 5.69 |
| 43 | 2.42 | 0.0048 | 0.0168 | 0.0342 | 0.0000 | 9.46 |
| 44 | 2.42 | 0.0093 | 0.0366 | 0.0755 | 0.0001 | 4.35 |
| 45 | 2.43 | 0.0136 | 0.0541 | 0.1117 | 0.0001 | 2.94 |
| 46 | 2.65 | 0.0183 | 0.0570 | 0.1144 | 0.0002 | 2.78 |
| 47 | 2.68 | 0.0060 | 0.0206 | 0.0418 | 0.0000 | 7.72 |
| 48 | 2.69 | 0.0072 | 0.0239 | 0.0484 | 0.0000 | 6.65 |
| 49 | 2.80 | 0.0092 | 0.0311 | 0.0630 | 0.0001 | 5.11 |
| 50 | 2.80 | 0.0086 | 0.0294 | 0.0597 | 0.0001 | 5.40 |
| 51 | 2.92 | 0.0156 | 0.0498 | 0.1004 | 0.0002 | 3.18 |
| 52 | 2.94 | 0.0203 | 0.0619 | 0.1241 | 0.0003 | 2.56 |
| 53 | 2.99 | 0.0200 | 0.0603 | 0.1208 | 0.0000 | 2.64 |
| 54 | 3.14 | 0.0227 | 0.0716 | 0.1440 | 0.0000 | 2.22 |
| 55 | 3.14 | 0.0265 | 0.0842 | 0.1695 | 0.0000 | 1.89 |
| 56 | 3.15 | 0.0228 | 0.0732 | 0.1477 | 0.0000 | 2.17 |
| 57 | 3.16 | 0.0235 | 0.0746 | 0.1504 | 0.0000 | 2.13 |
| 58 | 3.31 | 0.0133 | 0.0408 | 0.0819 | 0.0000 | 3.90 |
| 59 | 3.42 | 0.0245 | 0.0715 | 0.1426 | 0.0000 | 2.23 |
| 60 | 3.51 | 0.0196 | 0.0581 | 0.1160 | 0.0000 | 2.74 |
| 61 | 3.56 | 0.0726 | 0.2490 | 0.5053 | 0.0000 | 0.639 |
| 62 | 4.29 | 0.0322 | 0.0944 | 0.1884 | 0.0017 | 1.66 |
| 63 | 4.92 | 0.0122 | 0.0353 | 0.0704 | 0.0000 | 4.51 |
| 64 | 5.04 | 0.0146 | 0.0419 | 0.0834 | 0.0085 | 3.16 |
| 65 | 5.08 | 0.1921 | 0.6909 | 1.4093 | 0.0654 | 0.210 |
| 66 | 5.14 | 0.2443 | 0.8906 | 1.8190 | 0.0117 | 0.176 |
| 67 | 5.14 | 0.2080 | 0.7579 | 1.5478 | 0.0250 | 0.203 |
| 68 | 5.31 | 0.2071 | 0.7542 | 1.5403 | 0.1183 | 0.182 |
| 69 | 5.31 | 0.2140 | 0.7776 | 1.5877 | 0.0634 | 0.189 |
| 70 | 5.36 | 0.0340 | 0.1063 | 0.2138 | 0.0069 | 1.41 |
| 71 | 5.42 | 0.1825 | 0.6616 | 1.3508 | 0.0154 | 0.235 |
| 72 | 5.51 | 0.0194 | 0.0561 | 0.1118 | 0.0064 | 2.55 |
| 73 | 5.89 | 0.5541 | 1.5066 | 2.9835 | 0.0114 | 0.105 |
| 74 | 5.90 | 0.2945 | 0.8396 | 1.6721 | 0.0139 | 0.186 |
| 75 | 5.91 | 0.1165 | 0.3778 | 0.7631 | 0.0095 | 0.411 |
| 76 | 6.09 | 0.0923 | 0.2796 | 0.5602 | 0.0126 | 0.545 |
| 77 | 6.20 | 0.1175 | 0.3495 | 0.6990 | 0.0150 | 0.437 |
| 78 | 6.22 | 0.1433 | 0.3871 | 0.7659 | 0.0378 | 0.375 |
| 79 | 7.02 | 0.2196 | 0.5776 | 1.1388 | 0.0406 | 0.257 |
| 80 | 7.08 | 0.5222 | 1.3659 | 2.6915 | 0.0180 | 0.115 |
| 81 | 7.11 | 0.6792 | 1.7645 | 3.4742 | 0.0746 | 0.0865 |
| 82 | 7.21 | 0.5576 | 1.4458 | 2.8461 | 0.0158 | 0.109 |
| 83 | 7.25 | 0.8358 | 2.1665 | 4.2644 | 0.0173 | 0.0729 |
| 84 | 8.37 | 0.8151 | 2.0041 | 3.9184 | 0.0000 | 0.0794 |

Over the whole mesh at 300 K, with the branches numbered by frequency and the means weighted by heat capacity:

| Branch | Mean THz | Heat capacity (kJ/(m³ K)) | Mean speed (km/s) | Mean width (THz) | Particle conductivity (mW/(m K)) |
| --- | --- | --- | --- | --- | --- |
| 1 | 0.58 | 13.4 | 0.978 | 0.0163 | 75.4 |
| 2 | 0.64 | 13.6 | 0.951 | 0.0172 | 77.9 |
| 3 | 0.78 | 13.6 | 0.895 | 0.0176 | 70.1 |
| 4 | 0.83 | 13.6 | 0.755 | 0.0182 | 40.9 |
| 5 | 0.91 | 13.6 | 0.683 | 0.0192 | 48.0 |
| 6 | 0.98 | 13.6 | 0.546 | 0.0216 | 15.6 |
| 7 | 1.05 | 13.6 | 0.441 | 0.0219 | 11.6 |
| 8 | 1.10 | 13.6 | 0.490 | 0.0216 | 15.9 |
| 9 | 1.14 | 13.6 | 0.485 | 0.0216 | 15.4 |
| 10 | 1.20 | 13.6 | 0.558 | 0.0221 | 17.9 |
| 11 | 1.25 | 13.6 | 0.369 | 0.0214 | 8.8 |
| 12 | 1.29 | 13.6 | 0.450 | 0.0220 | 12.7 |
| 13 | 1.34 | 13.6 | 0.555 | 0.0226 | 19.1 |
| 14 | 1.40 | 13.6 | 0.490 | 0.0241 | 17.5 |
| 15 | 1.45 | 13.6 | 0.337 | 0.0275 | 5.2 |
| 16 | 1.48 | 13.6 | 0.416 | 0.0281 | 9.5 |
| 17 | 1.51 | 13.6 | 0.352 | 0.0253 | 5.7 |
| 18 | 1.55 | 13.6 | 0.518 | 0.0259 | 15.6 |
| 19 | 1.59 | 13.6 | 0.422 | 0.0267 | 10.5 |
| 20 | 1.66 | 13.6 | 0.879 | 0.0235 | 35.8 |
| 21 | 1.75 | 13.6 | 1.049 | 0.0219 | 47.2 |
| 22 | 1.79 | 13.5 | 0.485 | 0.0227 | 11.5 |
| 23 | 1.83 | 13.5 | 0.565 | 0.0270 | 13.7 |
| 24 | 1.85 | 13.5 | 0.460 | 0.0267 | 9.5 |
| 25 | 1.90 | 13.5 | 0.466 | 0.0402 | 8.1 |
| 26 | 1.94 | 13.5 | 0.487 | 0.0497 | 7.0 |
| 27 | 1.97 | 13.5 | 0.376 | 0.0558 | 6.0 |
| 28 | 2.00 | 13.5 | 0.243 | 0.0686 | 1.1 |
| 29 | 2.03 | 13.5 | 0.424 | 0.0750 | 3.7 |
| 30 | 2.05 | 13.5 | 0.405 | 0.0808 | 2.5 |
| 31 | 2.07 | 13.5 | 0.316 | 0.0765 | 1.8 |
| 32 | 2.10 | 13.5 | 0.288 | 0.0725 | 2.0 |
| 33 | 2.12 | 13.5 | 0.324 | 0.0841 | 1.7 |
| 34 | 2.15 | 13.5 | 0.322 | 0.0852 | 1.6 |
| 35 | 2.17 | 13.5 | 0.271 | 0.0921 | 1.0 |
| 36 | 2.21 | 13.5 | 0.368 | 0.0898 | 2.1 |
| 37 | 2.24 | 13.5 | 0.376 | 0.0775 | 2.5 |
| 38 | 2.27 | 13.5 | 0.433 | 0.0680 | 4.8 |
| 39 | 2.30 | 13.5 | 0.361 | 0.0632 | 2.3 |
| 40 | 2.33 | 13.5 | 0.409 | 0.0545 | 4.3 |
| 41 | 2.36 | 13.5 | 0.426 | 0.0484 | 4.1 |
| 42 | 2.41 | 13.5 | 0.298 | 0.0394 | 2.7 |
| 43 | 2.43 | 13.5 | 0.279 | 0.0393 | 3.0 |
| 44 | 2.46 | 13.5 | 0.328 | 0.0397 | 5.7 |
| 45 | 2.59 | 13.4 | 0.864 | 0.0306 | 25.2 |
| 46 | 2.68 | 13.4 | 0.540 | 0.0377 | 12.0 |
| 47 | 2.74 | 13.4 | 0.392 | 0.0322 | 5.1 |
| 48 | 2.77 | 13.4 | 0.368 | 0.0288 | 5.0 |
| 49 | 2.82 | 13.4 | 0.277 | 0.0312 | 2.3 |
| 50 | 2.85 | 13.4 | 0.287 | 0.0337 | 2.3 |
| 51 | 2.93 | 13.4 | 0.109 | 0.0460 | 0.2 |
| 52 | 2.97 | 13.4 | 0.058 | 0.0772 | 0.1 |
| 53 | 3.03 | 13.4 | 0.116 | 0.0481 | 0.2 |
| 54 | 3.13 | 13.4 | 0.166 | 0.0745 | 0.4 |
| 55 | 3.15 | 13.4 | 0.122 | 0.0761 | 0.2 |
| 56 | 3.18 | 13.4 | 0.142 | 0.0724 | 0.2 |
| 57 | 3.21 | 13.3 | 0.242 | 0.0707 | 0.7 |
| 58 | 3.25 | 13.3 | 0.205 | 0.0617 | 0.5 |
| 59 | 3.46 | 13.3 | 0.132 | 0.0565 | 0.3 |
| 60 | 3.49 | 13.3 | 0.140 | 0.0684 | 0.2 |
| 61 | 3.77 | 13.2 | 1.225 | 0.4905 | 2.7 |
| 62 | 4.42 | 13.1 | 1.398 | 0.2607 | 5.8 |
| 63 | 5.02 | 12.9 | 0.304 | 0.3037 | 1.1 |
| 64 | 5.08 | 12.9 | 0.182 | 0.3754 | 0.2 |
| 65 | 5.12 | 12.9 | 0.207 | 0.4773 | 0.3 |
| 66 | 5.18 | 12.9 | 0.263 | 0.6299 | 0.2 |
| 67 | 5.23 | 12.9 | 0.196 | 0.7160 | 0.1 |
| 68 | 5.28 | 12.9 | 0.162 | 0.5836 | 0.1 |
| 69 | 5.33 | 12.8 | 0.174 | 0.6196 | 0.1 |
| 70 | 5.39 | 12.8 | 0.238 | 0.6628 | 0.1 |
| 71 | 5.48 | 12.8 | 0.380 | 0.4637 | 0.4 |
| 72 | 5.57 | 12.8 | 0.895 | 0.4128 | 2.0 |
| 73 | 5.76 | 12.7 | 1.149 | 0.5137 | 2.2 |
| 74 | 5.93 | 12.7 | 1.024 | 0.6723 | 2.1 |
| 75 | 6.04 | 12.6 | 0.854 | 0.6204 | 1.7 |
| 76 | 6.14 | 12.6 | 0.952 | 0.4874 | 2.4 |
| 77 | 6.31 | 12.5 | 1.362 | 0.4405 | 4.3 |
| 78 | 6.58 | 12.4 | 1.902 | 0.4305 | 7.8 |
| 79 | 6.99 | 12.3 | 0.941 | 0.5754 | 1.6 |
| 80 | 7.13 | 12.3 | 0.815 | 1.2699 | 0.6 |
| 81 | 7.25 | 12.2 | 0.987 | 2.1477 | 0.4 |
| 82 | 7.44 | 12.1 | 0.887 | 2.3284 | 0.3 |
| 83 | 7.62 | 12.1 | 1.080 | 1.9282 | 0.5 |
| 84 | 7.87 | 12.0 | 0.995 | 1.2802 | 0.8 |

The heat capacity comes to 1.11 MJ/(m³ K), and the last column to 0.772 W/(m K). The mean mode moves at 0.52 km/s and has a width of 0.24 THz, against a mean spacing between branches of 8.34/84 = 0.099 THz. Weighted by the particle conductivity, the median speed is 1.31 km/s, the median lifetime 8.5 ps and the median mean free path 11 nm.

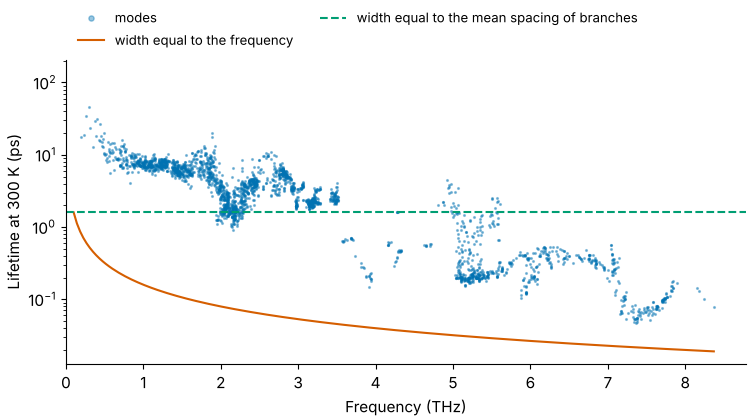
The lifetimes at 300 K of 2,500 modes of S7, picked at random from the mesh's distinct wave vectors. Modes below the dashed line overlap their neighbours, as do some above it where branches crowd. Below the solid line a mode would hardly oscillate, and none of those drawn lies there.

#### The conductivity

Conductivities are in W/(m K). x, y and z are the Cartesian axes in which the conventional cell's unit vectors are a = (−1.000, 0.000, 0.000), b = (−0.327, −0.945, 0.000), c = (−0.166, −0.287, 0.944).

| T (K) | xx | yy | zz | yz | xz | xy | Mean as particles | Mean between branches | Mean in total | Width ÷ frequency, capped at 100%, mean by heat capacity |
| --- | --- | --- | --- | --- | --- | --- | --- | --- | --- | --- |
| 50 | 8.647 | 7.546 | 1.204 | 0.008 | 0.009 | −0.122 | 5.712 | 0.087 | 5.799 | 0.3% |
| 100 | 3.981 | 3.488 | 0.561 | 0.003 | 0.004 | −0.054 | 2.515 | 0.162 | 2.677 | 1.2% |
| 150 | 2.641 | 2.327 | 0.378 | 0.001 | 0.002 | −0.035 | 1.596 | 0.186 | 1.782 | 2.1% |
| 200 | 2.020 | 1.790 | 0.293 | 0.001 | 0.001 | −0.026 | 1.174 | 0.193 | 1.368 | 3.1% |
| 300 | 1.420 | 1.267 | 0.212 | 0.000 | 0.000 | −0.017 | 0.772 | 0.195 | 0.966 | 4.8% |
| 400 | 1.121 | 1.005 | 0.175 | 0.000 | −0.001 | −0.012 | 0.576 | 0.191 | 0.767 | 6.5% |
| 500 | 0.941 | 0.846 | 0.154 | 0.000 | −0.001 | −0.009 | 0.460 | 0.187 | 0.647 | 8.3% |
| 600 | 0.819 | 0.738 | 0.142 | 0.000 | −0.002 | −0.008 | 0.383 | 0.184 | 0.566 | 9.9% |
| 750 | 0.696 | 0.629 | 0.131 | −0.001 | −0.002 | −0.006 | 0.306 | 0.179 | 0.485 | 12.5% |
| 900 | 0.612 | 0.555 | 0.124 | −0.001 | −0.002 | −0.005 | 0.255 | 0.176 | 0.430 | 14.9% |

At 300 K the principal values are 0.212, 1.26 and 1.42, and the terms between branches give 20% of the mean. From 300 to 600 K the mean goes as T to the power −0.77, where particles with a classical heat capacity would give −1. The value at 50 K hangs on few modes, and is the least sure.

With the heat capacity C, the mean conductivity gives the diffusivity κ/C, which sets how fast a change of temperature spreads, and the effusivity √(κC), which sets how much heat a surface takes up.

| T (K) | κ (W/(m K)) | C (MJ/(m³ K)) | Diffusivity (mm²/s) | Effusivity (W √s/(m² K)) |
| --- | --- | --- | --- | --- |
| 100 | 2.68 | 0.924 | 2.90 | 1570 |
| 300 | 0.966 | 1.11 | 0.868 | 1040 |
| 600 | 0.566 | 1.14 | 0.498 | 800 |

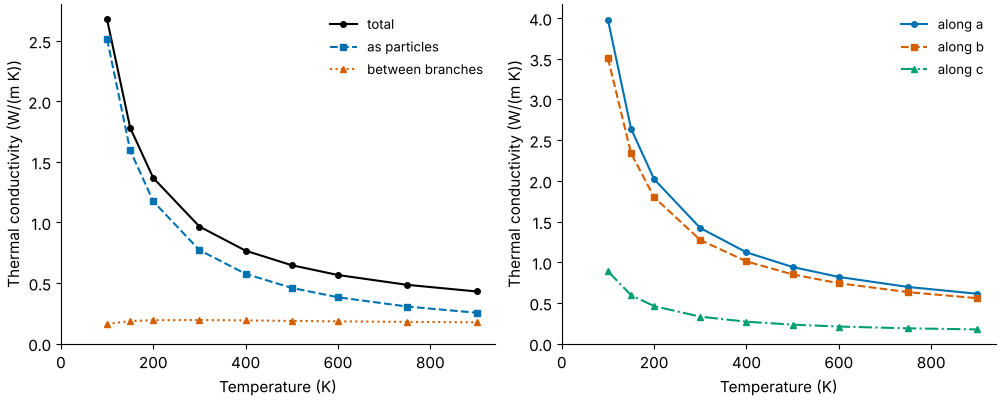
The lattice's thermal conductivity of S7, from the first run (on a mesh, with Lorentzian lines), as the mean over directions with its two parts (left), and in total along the conventional cell's axes (right).

#### Which phonons carry it

| Frequency (THz) | Particle conductivity at 300 K (mW/(m K)) |
| --- | --- |
| 0.00 to 0.42 | 80.2 |
| 0.42 to 0.84 | 205.0 |
| 0.84 to 1.26 | 107.6 |
| 1.26 to 1.67 | 129.1 |
| 1.67 to 2.09 | 118.8 |
| 2.09 to 2.51 | 42.0 |
| 2.51 to 2.93 | 48.4 |
| 2.93 to 3.35 | 2.4 |
| 3.35 to 3.77 | 1.5 |
| 3.77 to 4.18 | 2.4 |
| 4.18 to 4.60 | 3.1 |
| 4.60 to 5.02 | 2.7 |
| 5.02 to 5.44 | 1.4 |
| 5.44 to 5.86 | 4.6 |
| 5.86 to 6.28 | 7.0 |
| 6.28 to 6.70 | 9.2 |
| 6.70 to 7.11 | 4.0 |
| 7.11 to 7.53 | 1.0 |
| 7.53 to 7.95 | 0.8 |
| 7.95 to 8.37 | 0.3 |

| Mean free path up to (nm) | Share of the particle conductivity |
| --- | --- |
| 0.24 | 0.4% |
| 0.48 | 1.5% |
| 0.96 | 4.7% |
| 1.9 | 9.1% |
| 3.9 | 17.5% |
| 7.7 | 35.7% |
| 15 | 65.7% |
| 31 | 85.6% |
| 62 | 98.0% |

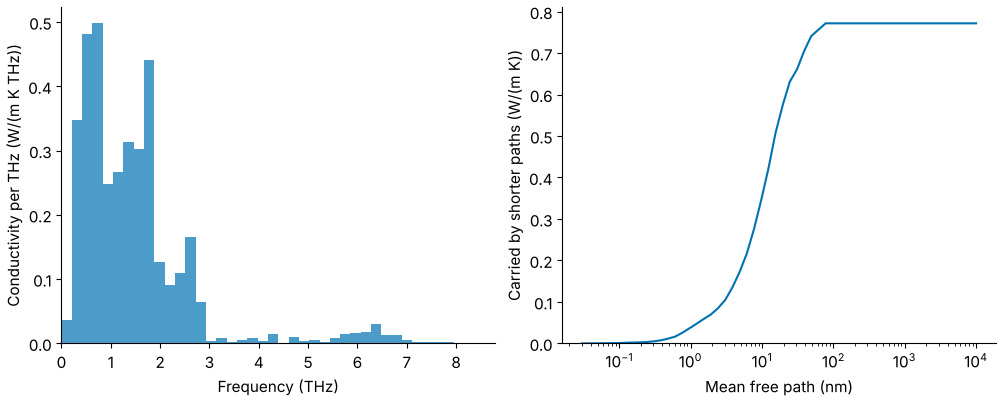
Which phonons of S7 carry the particle part of the conductivity at 300 K, by frequency (left) and accumulated over mean free path (right). Half of it comes from under 1.2 THz, and half from paths shorter than 11 nm.

Walls a distance L apart add a rate of about v/L to each mode. This is the mean conductivity with them, taking the terms between branches as unchanged, beside that of an isotopically pure crystal.

| T (K) | Large crystal | L = 10 nm | L = 30 nm | L = 100 nm | L = 1,000 nm | No isotopes |
| --- | --- | --- | --- | --- | --- | --- |
| 100 | 2.68 | 0.808 | 1.32 | 1.94 | 2.56 | 2.69 |
| 300 | 0.966 | 0.580 | 0.745 | 0.872 | 0.955 | 0.968 |
| 600 | 0.566 | 0.429 | 0.498 | 0.541 | 0.563 | 0.567 |

#### Convergence

At 300 K, as means over directions in W/(m K):

| Run | Wave vectors | Range of the constants (Å) | As particles | Between branches | Total |
| --- | --- | --- | --- | --- | --- |
| Main | 192 | 6.91 | 0.772 | 0.195 | 0.966 |
| Coarser mesh | 72 | 6.91 | 0.682 | 0.222 | 0.904 |
| Coarser mesh and shorter range | 72 | 5.51 | 0.650 | 0.222 | 0.872 |

The bar below also uses the test against r²SCAN+rVV10 that was made for the thermal expansion, in which the potential's harmonic forces were 0.96 times DFT's, and its anharmonic ones 1.00 times.

The runs' differences give an error bar on the mean at 300 K. Where the finer mesh gives more, what a mesh misses is taken to go as its spacing. The particle part goes as the harmonic constants to the power 3.5, over the square of the cubic ones, and the coherence roughly as the root of the harmonic ones. Scaling each set to match DFT's forces gives the last two rows.

| Source | Arithmetic | Change (W/(m K)) |
| --- | --- | --- |
| Mesh, carried on to an endless one | (0.966 − 0.904)/(∛(192/72) − 1) | 0.160 |
| Range of the constants | 0.872 − 0.904 | −0.032 |
| The potential against DFT, in the particle part | 0.772 × (1.00²/0.96^3.5 − 1) | 0.119 |
| The potential against DFT, in the coherence | 0.195 × (1/√0.96 − 1) | 0.004 |

The root of the sum of their squares is 0.202 W/(m K).

A finite mesh misses the longest sound waves, and relaxation times treat collisions that keep the crystal momentum as if they resisted the flow. Both tend to make the value too low, and leaving out four-phonon scattering and defects makes it too high.

### The polymorph's values

At 300 K the mean is 0.97 ± 0.20 W/(m K). That bar is the mean's alone, and covers the mesh and the range of the third-order constants, and the potential's difference from DFT. It doesn't cover the harmonic supercell's size, four-phonon scattering, the shift of frequencies with temperature or defects, which may matter more.

At 300 K S7 conducts 1.42, 1.27 and 0.331 W/(m K) along its conventional axes a, b and c. Half of its particle part comes from mean free paths under 11 nm, and grains of 30 nm would bring the mean down to 0.745 W/(m K).

With the force constants interpolated between the supercell's own wave vectors, S7 has imaginary modes down to 0.10i THz, which are left out of any sum that meets them. At q = (0, 0, −1/4) in the conventional cell's reciprocal axes, interpolation gives 0.10i THz, and a supercell that holds that wave vector gives 0.18 THz. So that mode is an artefact of the interpolation. In S7 42% of the rms force at 600 K isn't harmonic, so its values at that temperature and above are rough. No separate long-range electric term is added to the phonons, so the splitting of longitudinal from transverse optical modes is missing at Γ and rough near it. The values are for a perfect crystal, and assume that the phase survives at each temperature.



Further known sources of error: the mesh of k-points or wave vectors.

## Inelastic neutron scattering of polymorph S7

The phonons here are calculated in the learned interatomic potential that was used for the structure search.

A neutron that creates a phonon loses that phonon's energy, so the scattering at each momentum transfer Q maps the spectrum. For one mode of angular frequency ω and eigenvector e, the strength is |Σ b·exp(−Q·U·Q/2)·(Q·e)/√m|²·(n + 1)·ħ/(2ω). Σ runs over the primitive cell's N atoms, b is the natural element's coherent scattering length in pymatgen's table, U the atom's mean square displacement, m its mass and n the mode's occupation. The dynamical matrix is taken at Q with the atoms' positions in its phases, so e already holds the phase factor through which the atoms interfere. S(Q, E) is the sum of the strengths in an energy bin, averaged over the directions of Q, and divided by N and by the bin's width. Modes under 0.1 THz are left out.

### Polymorph S7

The phonons are the learned potential's, from a supercell of 168 atoms. In each of 40 shells of Q, 0.25 1/Å thick, 100 vectors were drawn at random. The table gives S(Q, E) in thousandths of fm² per meV and atom, averaged over ranges of Q in 1/Å. Empty rows are skipped. Below the optical modes the scattering comes from few of the vectors, and is the least sure. Warming fills the low modes, but its thermal factor also weakens every one-phonon line, so the warm spectrum can lie under the cold one at high energies.

| Energy (meV) | 20 K, Q 0 to 2 | 20 K, Q 2 to 4 | 20 K, Q 4 to 6 | 20 K, Q 6 to 8 | 20 K, Q 8 to 10 | 300 K, Q 2 to 10 |
| --- | --- | --- | --- | --- | --- | --- |
| 0.0 to 0.9 | 0.4 | 49.5 | 41.6 | 64.0 | 23.9 | 319.0 |
| 0.9 to 1.8 | 4.4 | 22.2 | 87.5 | 136.5 | 304.2 | 481.6 |
| 1.8 to 2.7 | 8.8 | 42.9 | 102.1 | 140.0 | 267.9 | 439.4 |
| 2.7 to 3.6 | 6.4 | 51.0 | 108.4 | 205.4 | 327.0 | 427.6 |
| 3.6 to 4.5 | 7.1 | 66.2 | 153.4 | 290.3 | 416.7 | 473.0 |
| 4.5 to 5.4 | 6.7 | 69.2 | 154.7 | 286.9 | 404.3 | 402.9 |
| 5.4 to 6.3 | 5.4 | 55.8 | 143.8 | 262.4 | 370.3 | 338.0 |
| 6.3 to 7.2 | 3.5 | 41.0 | 107.9 | 199.3 | 255.5 | 242.4 |
| 7.2 to 8.1 | 3.6 | 47.6 | 114.6 | 227.7 | 351.1 | 262.1 |
| 8.1 to 9.0 | 7.1 | 65.5 | 157.0 | 289.1 | 458.4 | 315.9 |
| 9.0 to 9.9 | 4.7 | 39.8 | 113.1 | 221.8 | 308.0 | 222.0 |
| 9.9 to 10.8 | 2.5 | 21.8 | 58.4 | 109.5 | 172.8 | 111.1 |
| 10.8 to 11.7 | 2.3 | 21.6 | 65.2 | 111.0 | 150.4 | 102.7 |
| 11.7 to 12.6 | 2.3 | 18.9 | 48.6 | 85.6 | 134.5 | 72.3 |
| 12.6 to 13.5 | 2.9 | 21.0 | 60.0 | 95.5 | 153.2 | 87.0 |
| 13.5 to 14.4 | 0.9 | 5.9 | 13.1 | 22.0 | 34.6 | 17.1 |
| 14.4 to 15.2 | 1.2 | 6.8 | 18.2 | 31.8 | 49.2 | 21.2 |
| 15.2 to 16.1 | 0.6 | 3.3 | 8.1 | 12.9 | 20.6 | 8.8 |
| 16.1 to 17.0 | 0.4 | 2.0 | 5.0 | 11.1 | 14.9 | 6.2 |
| 17.0 to 17.9 | 0.4 | 2.2 | 4.5 | 9.0 | 15.4 | 5.8 |
| 17.9 to 18.8 | 0.1 | 0.6 | 2.0 | 3.9 | 4.2 | 2.0 |
| 18.8 to 19.7 | 0.1 | 0.6 | 1.8 | 2.5 | 5.3 | 1.7 |
| 19.7 to 20.6 | 0.3 | 1.2 | 3.2 | 6.6 | 10.2 | 3.6 |
| 20.6 to 21.5 | 5.2 | 28.9 | 72.6 | 135.1 | 191.8 | 75.2 |
| 21.5 to 22.4 | 6.8 | 42.6 | 97.5 | 184.8 | 264.8 | 107.1 |
| 22.4 to 23.3 | 3.3 | 16.4 | 41.5 | 75.4 | 120.0 | 43.5 |
| 23.3 to 24.2 | 2.0 | 9.3 | 24.3 | 40.5 | 55.5 | 23.6 |
| 24.2 to 25.1 | 4.1 | 21.4 | 52.3 | 98.3 | 134.9 | 48.8 |
| 25.1 to 26.0 | 3.1 | 16.3 | 43.9 | 73.7 | 102.1 | 35.6 |
| 26.0 to 26.9 | 0.7 | 5.0 | 14.7 | 32.2 | 35.0 | 13.6 |
| 26.9 to 27.8 | 0.7 | 4.1 | 16.8 | 20.1 | 30.0 | 11.3 |
| 27.8 to 28.7 | 1.1 | 4.7 | 20.2 | 24.8 | 39.0 | 14.2 |
| 28.7 to 29.6 | 2.1 | 14.5 | 34.2 | 60.3 | 87.4 | 29.1 |
| 29.6 to 30.5 | 1.4 | 10.6 | 26.1 | 42.4 | 56.8 | 21.4 |
| 30.5 to 31.4 | 1.9 | 10.3 | 27.4 | 42.1 | 64.7 | 22.3 |
| 31.4 to 32.3 | 1.4 | 9.6 | 24.8 | 38.1 | 58.1 | 20.0 |
| 32.3 to 33.2 | 0.6 | 3.8 | 7.9 | 13.9 | 24.9 | 7.3 |
| 33.2 to 34.1 | 0.1 | 0.9 | 1.5 | 3.5 | 4.0 | 1.4 |
| 34.1 to 35.0 | 0.1 | 0.3 | 1.0 | 2.2 | 3.2 | 0.8 |

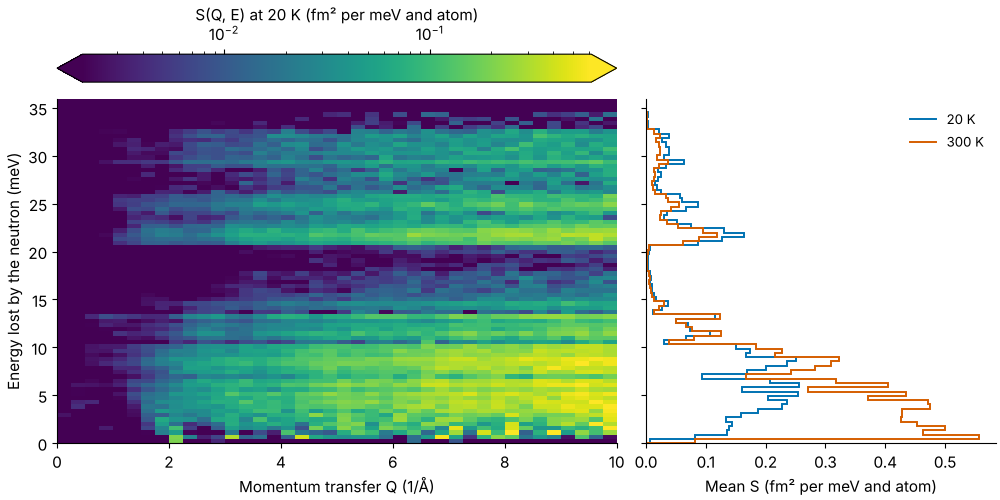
The coherent one-phonon scattering by a powder of S7 at 20 K (left, on a logarithmic scale), and its mean over Q from 2 to 10 1/Å at two temperatures (right). The speckle comes from sampling 100 vectors in each shell of Q.

These are the peaks of the mean spectrum at 20 K. A peak is a bin, 0.45 meV wide, that stands over three combined standard errors above the dip between it and any higher one. The search starts after the first bin that lies wholly above 0.1 THz, and at most the ten highest are listed.

| Energy (meV) | THz | S (fm² per meV and atom) | Standard error of S over ten batches of directions |
| --- | --- | --- | --- |
| 5.2 | 1.25 | 0.2537 | ±0.0049 |
| 6.1 | 1.46 | 0.2565 | ±0.0095 |
| 8.7 | 2.11 | 0.2501 | ±0.0063 |
| 11.4 | 2.77 | 0.1074 | ±0.0038 |
| 13.2 | 3.20 | 0.1155 | ±0.0026 |
| 14.6 | 3.52 | 0.0370 | ±0.0007 |
| 21.8 | 5.26 | 0.1639 | ±0.0027 |
| 24.9 | 6.02 | 0.0872 | ±0.0037 |
| 29.4 | 7.10 | 0.0640 | ±0.0022 |
| 32.1 | 7.75 | 0.0378 | ±0.0018 |

### Limits

As a test, six supercells were drawn from the harmonic phonons' own distribution of displacements, with zero-point motion. This is the rms force that the harmonic constants miss in them, as a share of the whole, at the first of 100, 300 and 600 K where it passes 40%. A large share need not shift an element's mean frequency much.

| T (K) | All atoms of S7 | Mg | Te | I |
| --- | --- | --- | --- | --- |
| 600 | 42% | 47% | 35% | 40% |

The bars cover the sampling alone. Incoherent scattering, absorption, scattering by several phonons and the modes' widths are left out, as is which Q and E an instrument can reach. With the force constants interpolated between the supercell's own wave vectors, S7 has imaginary modes down to 0.10i THz, which are left out of any sum that meets them. At q = (0, 0, −1/4) in the conventional cell's reciprocal axes, interpolation gives 0.10i THz, and a supercell that holds that wave vector gives 0.18 THz. So that mode is an artefact of the interpolation. In S7 42% of the rms force at 600 K isn't harmonic, so its values at that temperature and above are rough. No separate long-range electric term is added to the phonons, so the splitting of longitudinal from transverse optical modes is missing at Γ and rough near it.

## Powder patterns and thermal motion of polymorph S7

DFT here is VASP in r²SCAN+rVV10.

The phonons here are calculated in the learned interatomic potential that was used for the structure search.

A powder pattern is how a laboratory would recognise the phase. The lines' places follow from the cell by Bragg's law, λ = 2d sin θ, and their strengths from the structure factor F = Σ f·exp(−2π² g·U·g)·exp(2πi g·r), summed over the atoms. Here g is the reciprocal vector of length 1/d, r an atom's place, U its tensor of mean square displacements, and f its scattering strength. For X-rays f starts at the atomic number and falls with sin θ/λ, and for neutrons it's a fixed length, which doesn't grow with the atomic number. Both come from standard tables for neutral, natural atoms. The wavelength is set to λ = 1.5406 Å (copper Kα₁) throughout.

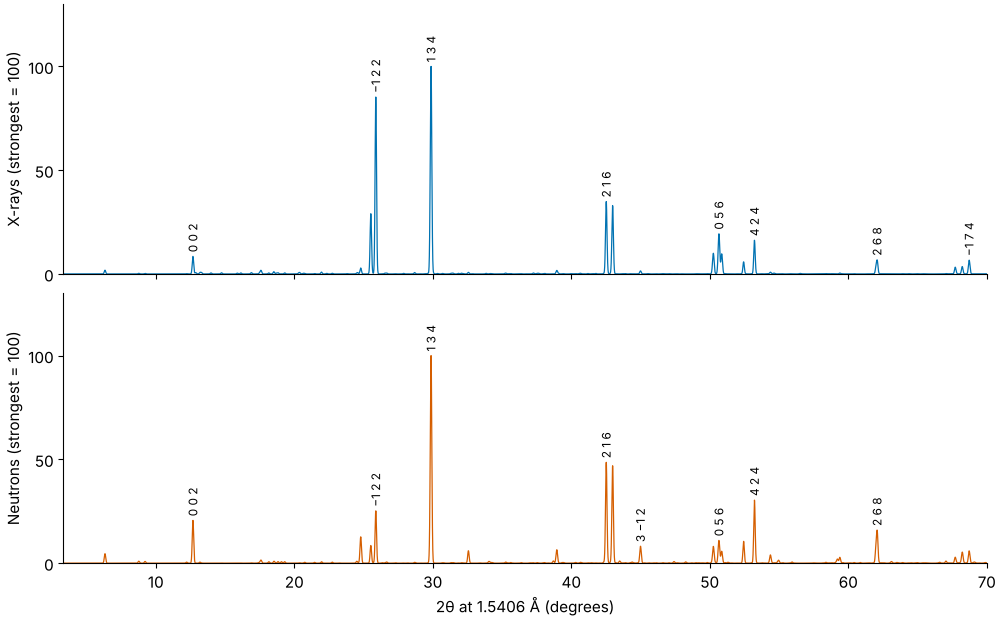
The calculated powder pattern of S7, for X-rays (top) and neutrons (bottom). Lines are given a full width of 0.12°, and some strong peaks are labelled, in the conventional cell of S7, by the reflection that adds the most at their top.

### Polymorph S7

DFT's static cell, in P-1, has a = 7.225, b = 11.041 and c = 14.628 Å, with α = 71.2°, β = 80.5° and γ = 70.9°. The thermal strain comes from the learned potential's phonons in twelve strained cells. To first order it is the elastic compliance times Σ E·γ/V, where E is a mode's energy with its zero-point part, γ its Grüneisen tensor and V the volume. At 300 K that gives 0.77%, 0.78% and 0.94% along a, b and c. The cell then has a = 7.280, b = 11.127 and c = 14.766 Å, with α = 71.2°, β = 80.5° and γ = 70.9°, which is 2.5% larger in volume. The fractional coordinates are left as DFT's.

#### Thermal motion

An atom of mass m has U = Σ E·e·e*/(m·ω²), averaged over the mesh's wave vectors and summed over the branches, where E is a mode's energy with its zero-point part and e the atom's part of its eigenvector. These come from the learned potential's harmonic phonons, on a mesh of 12×8×6. A finite mesh misses a little of the longest waves' motion. At 300 K the distinct sites have the following, in Å², with B = 8π²U for the mean.

| Element and Wyckoff letter | x | y | z | Least U | Middle | Greatest | Mean U | B |
| --- | --- | --- | --- | --- | --- | --- | --- | --- |
| Mg i | 0.2012 | 0.0996 | 0.0005 | 0.0175 | 0.0189 | 0.0287 | 0.0217 | 1.71 |
| Mg i | 0.6000 | 0.3001 | 0.0010 | 0.0172 | 0.0192 | 0.0282 | 0.0215 | 1.70 |
| Mg c | 0.0000 | 0.5000 | 0.0000 | 0.0173 | 0.0190 | 0.0286 | 0.0216 | 1.71 |
| Mg g | 0.0000 | 0.5000 | 0.5000 | 0.0209 | 0.0276 | 0.0300 | 0.0262 | 2.07 |
| Te i | 0.3862 | 0.7273 | 0.5000 | 0.0179 | 0.0191 | 0.0212 | 0.0194 | 1.53 |
| I i | 0.9507 | 0.3469 | 0.8805 | 0.0169 | 0.0180 | 0.0200 | 0.0183 | 1.45 |
| I i | 0.8513 | 0.0516 | 0.1211 | 0.0169 | 0.0186 | 0.0208 | 0.0187 | 1.48 |
| I i | 0.5602 | 0.1476 | 0.3744 | 0.0195 | 0.0375 | 0.0411 | 0.0327 | 2.58 |
| I i | 0.2501 | 0.2516 | 0.1219 | 0.0170 | 0.0187 | 0.0203 | 0.0187 | 1.47 |
| I i | 0.9507 | 0.3504 | 0.3768 | 0.0200 | 0.0235 | 0.0358 | 0.0264 | 2.09 |
| I i | 0.3341 | 0.5509 | 0.3726 | 0.0199 | 0.0223 | 0.0229 | 0.0217 | 1.71 |
| I i | 0.7519 | 0.7479 | 0.3769 | 0.0201 | 0.0233 | 0.0361 | 0.0265 | 2.09 |
| I i | 0.6508 | 0.4533 | 0.1196 | 0.0167 | 0.0182 | 0.0199 | 0.0183 | 1.44 |
| I i | 0.1574 | 0.9524 | 0.3745 | 0.0188 | 0.0375 | 0.0409 | 0.0324 | 2.56 |
| I i | 0.5495 | 0.1485 | 0.8809 | 0.0167 | 0.0184 | 0.0200 | 0.0183 | 1.45 |

| T (K) | Mean U of Mg | Mean U of Te | Mean U of I |
| --- | --- | --- | --- |
| 0 | 0.0044 | 0.0017 | 0.0022 |
| 100 | 0.0088 | 0.0067 | 0.0080 |
| 200 | 0.0154 | 0.0130 | 0.0156 |
| 300 | 0.0224 | 0.0194 | 0.0232 |
| 400 | 0.0295 | 0.0258 | 0.0309 |
| 600 | 0.0439 | 0.0386 | 0.0463 |
| 900 | 0.0657 | 0.0579 | 0.0694 |

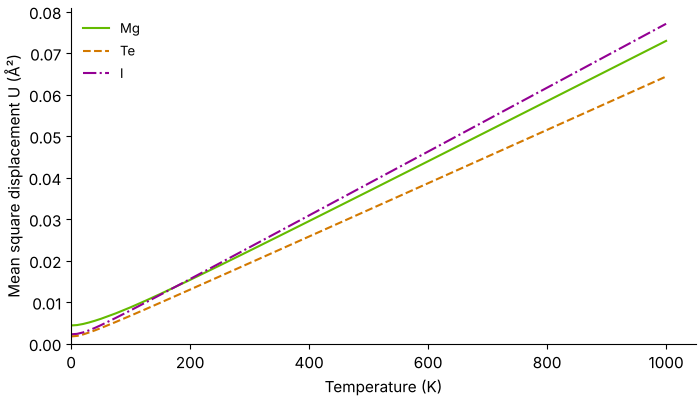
The harmonic mean square displacement along one direction in S7, averaged over directions and over each element's atoms. What remains at 0 K is zero-point motion.

#### The strongest X-ray line, worked through

For 2 1 −2, d = 2.9868 Å, so 2θ = 29.89° and sin θ/λ = 0.1674 per Å. Each element's sum is over its atoms in the calculated cell of 28, and holds their phases and thermal factors.

| Element | f (electrons) | Sum, real part | Imaginary part |
| --- | --- | --- | --- |
| Mg | 9.20 | −5.714 | 0.000 |
| Te | 43.70 | −1.913 | 0.000 |
| I | 44.50 | −18.905 | 0.000 |

Adding f times each sum gives |F| = 977.4 electrons. The line's strength is |F|² times the number of equivalent reflections, 2, times the Lorentz and polarisation factor (1 + cos²2θ)/(sin²θ·cos θ) = 27.3. Neutrons have the same form without the factor 1 + cos²2θ.

#### Lines

From 2θ = 3.1° to 70°, 113 distinct reflections reach 1% of the strongest for X-rays or for neutrons. Reflections that overlap are listed apart.

| h k l | d (Å) | 2θ (°) | Equivalents | X-ray F (electrons) | X-ray strength (strongest = 100) | Neutron F (fm) | Neutron strength (strongest = 100) |
| --- | --- | --- | --- | --- | --- | --- | --- |
| 0 0 1 | 13.9475 | 6.33 | 2 | 44.7 | 5.0 | 11.0 | 12.7 |
| 0 1 0 | 10.0717 | 8.77 | 2 | 25.1 | 0.8 | 6.9 | 2.6 |
| 0 1 1 | 9.5784 | 9.23 | 2 | 24.7 | 0.7 | 6.8 | 2.3 |
| 0 1 −1 | 7.2362 | 12.22 | 2 | 24.6 | 0.4 | 7.0 | 1.4 |
| 0 0 2 | 6.9738 | 12.68 | 2 | 195.1 | 23.5 | 46.5 | 57.2 |
| 1 0 0 | 6.8660 | 12.88 | 2 | 54.3 | 1.8 | 2.5 | 0.2 |
| 0 1 2 | 6.7082 | 13.19 | 2 | 24.3 | 0.3 | 7.0 | 1.2 |
| 1 1 1 | 6.7039 | 13.20 | 2 | 53.4 | 1.6 | 2.3 | 0.1 |
| 1 1 0 | 6.6518 | 13.30 | 2 | 57.0 | 1.8 | 2.7 | 0.2 |
| 1 0 1 | 6.3294 | 13.98 | 2 | 51.9 | 1.4 | 2.1 | 0.1 |
| 1 0 −1 | 6.0036 | 14.74 | 2 | 58.9 | 1.6 | 2.9 | 0.2 |
| 1 1 2 | 5.5743 | 15.89 | 2 | 52.0 | 1.1 | 2.3 | 0.1 |
| 1 1 −1 | 5.4856 | 16.14 | 2 | 59.5 | 1.3 | 3.1 | 0.2 |
| 0 2 1 | 5.2432 | 16.90 | 2 | 72.5 | 1.8 | 4.8 | 0.3 |
| 1 2 1 | 5.0472 | 17.56 | 2 | 73.5 | 1.7 | 12.8 | 2.3 |
| 0 2 0 | 5.0358 | 17.60 | 2 | 76.5 | 1.9 | 5.2 | 0.4 |
| 1 −1 0 | 5.0289 | 17.62 | 2 | 74.9 | 1.8 | 12.9 | 2.3 |
| −1 1 1 | 4.8810 | 18.16 | 2 | 67.7 | 1.4 | 12.2 | 1.9 |
| 0 2 2 | 4.7892 | 18.51 | 2 | 78.7 | 1.8 | 5.5 | 0.4 |
| 1 2 0 | 4.7834 | 18.53 | 2 | 64.5 | 1.2 | 11.8 | 1.7 |
| 1 0 −2 | 4.7374 | 18.72 | 2 | 61.0 | 1.0 | 3.4 | 0.1 |
| 1 2 2 | 4.7094 | 18.83 | 2 | 76.5 | 1.6 | 13.0 | 2.0 |
| 0 0 3 | 4.6492 | 19.07 | 2 | 24.1 | 0.2 | 12.7 | 1.9 |
| 1 −1 1 | 4.5937 | 19.31 | 2 | 75.0 | 1.5 | 12.9 | 1.9 |
| 0 2 −1 | 4.3531 | 20.38 | 2 | 84.5 | 1.7 | 6.3 | 0.4 |
| −1 1 2 | 4.2762 | 20.76 | 2 | 54.3 | 0.7 | 10.7 | 1.1 |
| 1 2 −1 | 4.1368 | 21.46 | 2 | 53.0 | 0.6 | 10.6 | 1.1 |
| 0 2 3 | 4.0454 | 21.95 | 2 | 87.6 | 1.5 | 6.8 | 0.4 |
| 1 2 3 | 4.0422 | 21.97 | 2 | 69.9 | 1.0 | 12.8 | 1.5 |
| 1 −1 2 | 3.9068 | 22.74 | 2 | 68.2 | 0.9 | 12.6 | 1.3 |
| 0 2 −2 | 3.6181 | 24.58 | 2 | 84.3 | 1.1 | 6.6 | 0.3 |
| 1 −2 0 | 3.5901 | 24.78 | 2 | 122.6 | 2.3 | 39.9 | 11.4 |
| 1 3 2 | 3.5872 | 24.80 | 2 | 128.5 | 2.6 | 40.6 | 11.7 |
| 2 1 0 | 3.5859 | 24.81 | 2 | 140.3 | 3.1 | 42.0 | 12.6 |
| 0 0 4 | 3.4869 | 25.53 | 2 | 742.1 | 80.6 | 59.2 | 23.6 |
| 1 3 0 | 3.4396 | 25.88 | 2 | 750.1 | 80.0 | 60.1 | 23.7 |
| −1 2 2 | 3.4394 | 25.88 | 2 | 749.8 | 79.9 | 60.1 | 23.7 |
| 2 1 2 | 3.4387 | 25.89 | 2 | 738.3 | 77.4 | 58.7 | 22.6 |
| 1 −2 2 | 2.9913 | 29.85 | 2 | 972.3 | 99.3 | 140.8 | 99.2 |
| 1 3 4 | 2.9878 | 29.88 | 2 | 972.1 | 99.0 | 140.9 | 99.0 |
| 2 1 −2 | 2.9868 | 29.89 | 2 | 977.4 | 100.0 | 141.6 | 100.0 |
| 1 3 −2 | 2.7476 | 32.56 | 2 | 82.3 | 0.6 | 35.3 | 5.3 |
| 2 1 4 | 2.7473 | 32.57 | 2 | 86.1 | 0.6 | 35.8 | 5.4 |
| −1 2 4 | 2.7461 | 32.58 | 2 | 87.5 | 0.7 | 35.9 | 5.5 |
| 0 0 6 | 2.3246 | 38.70 | 2 | 52.3 | 0.2 | 30.9 | 3.0 |
| 1 −2 4 | 2.3121 | 38.92 | 2 | 173.6 | 1.8 | 46.7 | 6.7 |
| 1 3 6 | 2.3097 | 38.96 | 2 | 168.4 | 1.7 | 46.0 | 6.5 |
| 2 1 −4 | 2.3091 | 38.97 | 2 | 172.9 | 1.8 | 46.7 | 6.7 |
| 1 3 −4 | 2.1247 | 42.51 | 2 | 830.7 | 33.4 | 133.2 | 46.4 |
| 2 1 6 | 2.1246 | 42.52 | 2 | 832.2 | 33.5 | 133.5 | 46.6 |
| −1 2 6 | 2.1233 | 42.54 | 2 | 829.8 | 33.3 | 133.1 | 46.3 |
| 0 5 2 | 2.1034 | 42.97 | 2 | 817.4 | 31.6 | 132.1 | 44.8 |
| 3 −1 0 | 2.1027 | 42.98 | 2 | 827.5 | 32.3 | 133.7 | 45.9 |
| 3 4 2 | 2.1015 | 43.00 | 2 | 828.1 | 32.3 | 133.9 | 45.9 |
| 0 5 0 | 2.0143 | 44.97 | 2 | 117.1 | 0.6 | 39.8 | 3.7 |
| 3 −1 2 | 2.0138 | 44.98 | 2 | 137.4 | 0.8 | 42.7 | 4.3 |
| 0 5 4 | 2.0132 | 44.99 | 2 | 107.6 | 0.5 | 38.5 | 3.5 |
| −3 1 2 | 2.0125 | 45.01 | 2 | 123.6 | 0.6 | 40.9 | 4.0 |
| 3 4 4 | 2.0122 | 45.02 | 2 | 132.9 | 0.8 | 42.1 | 4.2 |
| 3 4 0 | 2.0121 | 45.02 | 2 | 128.3 | 0.7 | 41.6 | 4.1 |
| 1 −2 6 | 1.8152 | 50.22 | 2 | 550.4 | 10.1 | 53.6 | 5.7 |
| −2 4 2 | 1.8146 | 50.24 | 2 | 85.4 | 0.2 | 35.5 | 2.5 |
| 2 6 2 | 1.8140 | 50.26 | 2 | 76.9 | 0.2 | 34.4 | 2.3 |
| 1 3 8 | 1.8137 | 50.27 | 2 | 550.3 | 10.0 | 53.7 | 5.7 |
| 4 2 2 | 1.8134 | 50.27 | 2 | 95.6 | 0.3 | 37.3 | 2.7 |
| 2 1 −6 | 1.8134 | 50.28 | 2 | 544.5 | 9.8 | 52.7 | 5.5 |
| 0 5 −2 | 1.8019 | 50.62 | 2 | 572.0 | 10.7 | 56.5 | 6.2 |
| 3 −1 4 | 1.8015 | 50.63 | 2 | 546.5 | 9.7 | 52.8 | 5.4 |
| 0 5 6 | 1.8003 | 50.67 | 2 | 571.6 | 10.6 | 56.5 | 6.2 |
| 3 4 6 | 1.8000 | 50.67 | 2 | 546.8 | 9.7 | 52.8 | 5.4 |
| 3 4 −2 | 1.7998 | 50.68 | 2 | 549.8 | 9.8 | 53.2 | 5.5 |
| −3 1 4 | 1.7997 | 50.68 | 2 | 549.2 | 9.8 | 53.1 | 5.5 |
| 2 −4 0 | 1.7951 | 50.82 | 2 | 569.8 | 10.5 | 56.1 | 6.1 |
| 2 6 4 | 1.7936 | 50.87 | 2 | 570.2 | 10.5 | 56.1 | 6.1 |
| 4 2 0 | 1.7930 | 50.89 | 2 | 539.0 | 9.4 | 51.4 | 5.1 |
| 0 0 8 | 1.7434 | 52.44 | 2 | 731.7 | 16.1 | 125.9 | 29.0 |
| 2 6 0 | 1.7198 | 53.22 | 2 | 718.0 | 15.0 | 125.4 | 28.1 |
| −2 4 4 | 1.7197 | 53.22 | 2 | 716.7 | 14.9 | 125.1 | 27.9 |
| 4 2 4 | 1.7194 | 53.23 | 2 | 728.5 | 15.4 | 127.1 | 28.8 |
| 2 1 8 | 1.6862 | 54.37 | 2 | 173.3 | 0.8 | 47.3 | 3.9 |
| 1 3 −6 | 1.6862 | 54.37 | 2 | 166.2 | 0.8 | 46.3 | 3.7 |
| −1 2 8 | 1.6852 | 54.40 | 2 | 161.7 | 0.7 | 45.6 | 3.6 |
| 2 −4 2 | 1.6710 | 54.90 | 2 | 41.2 | 0.0 | 28.9 | 1.4 |
| 2 6 6 | 1.6692 | 54.96 | 2 | 49.4 | 0.1 | 30.1 | 1.5 |
| 4 2 −2 | 1.6686 | 54.99 | 2 | 72.9 | 0.1 | 33.8 | 1.9 |
| 3 −1 6 | 1.5602 | 59.17 | 2 | 29.5 | 0.0 | 26.6 | 1.1 |
| 3 4 8 | 1.5590 | 59.22 | 2 | 33.2 | 0.0 | 27.2 | 1.1 |
| 3 4 −4 | 1.5588 | 59.23 | 2 | 35.1 | 0.0 | 27.6 | 1.1 |
| −3 1 6 | 1.5585 | 59.24 | 2 | 38.8 | 0.0 | 28.1 | 1.2 |
| 2 6 −2 | 1.5553 | 59.38 | 2 | 120.5 | 0.3 | 40.3 | 2.4 |
| 4 2 6 | 1.5550 | 59.39 | 2 | 143.9 | 0.5 | 44.0 | 2.9 |
| −2 4 6 | 1.5547 | 59.40 | 2 | 112.3 | 0.3 | 39.0 | 2.3 |
| 2 −4 4 | 1.4956 | 62.00 | 2 | 637.3 | 8.4 | 118.0 | 19.6 |
| 2 6 8 | 1.4939 | 62.08 | 2 | 637.2 | 8.3 | 118.1 | 19.6 |
| 4 2 −4 | 1.4934 | 62.10 | 2 | 651.8 | 8.7 | 120.7 | 20.5 |
| 0 0 10 | 1.3948 | 67.05 | 2 | 165.6 | 0.5 | 46.2 | 2.7 |
| 2 1 10 | 1.3828 | 67.71 | 2 | 429.5 | 3.1 | 46.7 | 2.7 |
| 1 3 −8 | 1.3827 | 67.71 | 2 | 439.3 | 3.3 | 48.2 | 2.9 |
| −1 2 10 | 1.3820 | 67.75 | 2 | 439.0 | 3.3 | 48.2 | 2.9 |
| 4 −3 0 | 1.3739 | 68.20 | 2 | 55.6 | 0.1 | 30.6 | 1.1 |
| 2 6 −4 | 1.3738 | 68.21 | 2 | 456.0 | 3.5 | 50.4 | 3.1 |
| 1 8 4 | 1.3738 | 68.21 | 2 | 47.0 | 0.0 | 29.0 | 1.0 |
| 4 2 8 | 1.3737 | 68.22 | 2 | 425.8 | 3.0 | 45.5 | 2.6 |
| 5 0 0 | 1.3732 | 68.24 | 2 | 81.7 | 0.1 | 34.9 | 1.5 |
| −2 4 8 | 1.3730 | 68.25 | 2 | 455.1 | 3.5 | 50.4 | 3.1 |
| 4 7 4 | 1.3730 | 68.26 | 2 | 62.6 | 0.1 | 31.8 | 1.2 |
| 5 5 2 | 1.3727 | 68.27 | 2 | 78.5 | 0.1 | 34.5 | 1.5 |
| 1 8 2 | 1.3652 | 68.70 | 2 | 481.1 | 3.8 | 54.2 | 3.6 |
| −1 7 4 | 1.3651 | 68.70 | 2 | 480.6 | 3.8 | 54.2 | 3.6 |
| −4 3 2 | 1.3648 | 68.72 | 2 | 451.7 | 3.4 | 49.3 | 3.0 |
| 5 0 2 | 1.3647 | 68.73 | 2 | 431.7 | 3.1 | 45.9 | 2.6 |
| 4 7 2 | 1.3642 | 68.76 | 2 | 452.8 | 3.4 | 49.4 | 3.0 |
| 5 5 4 | 1.3640 | 68.77 | 2 | 432.4 | 3.1 | 46.0 | 2.6 |

### Limits

As a test, six supercells were drawn from the harmonic phonons' own distribution of displacements, with zero-point motion. This is the rms force that the harmonic constants miss in them, as a share of the whole, at the first of 100, 300 and 600 K where it passes 40%. A large share need not shift an element's mean frequency much.

| T (K) | All atoms of S7 | Mg | Te | I |
| --- | --- | --- | --- | --- |
| 600 | 42% | 47% | 35% | 40% |

Texture, absorption, anomalous scattering and diffuse scattering are left out. With the force constants interpolated between the supercell's own wave vectors, S7 has imaginary modes down to 0.10i THz, which are left out of any sum that meets them. At q = (0, 0, −1/4) in the conventional cell's reciprocal axes, interpolation gives 0.10i THz, and a supercell that holds that wave vector gives 0.18 THz. So that mode is an artefact of the interpolation. In S7 42% of the rms force at 600 K isn't harmonic, so its values at that temperature and above are rough. No separate long-range electric term is added to the phonons, so the splitting of longitudinal from transverse optical modes is missing at Γ and rough near it.

## Local structure and the atoms' vibrations of polymorph S7

The phonons here are calculated in the learned interatomic potential that was used for the structure search.

Total scattering and X-ray absorption fine structure see distances between atoms, blurred by vibration. Neighbours tend to move together, so the blur is less than their separate motions would give. For two atoms joined by the unit vector d, the mean square relative displacement is σ² = d·U₁·d + d·U₂·d − 2⟨(d·u₁)(d·u₂)⟩, where U is an atom's own mean square displacement and the last term is summed over all the phonons with their phases.

### Polymorph S7

The phonons are the learned potential's, from a supercell of 168 atoms and a mesh of 12×8×6 wave vectors. Distances are those of its static structure, with no thermal expansion.

#### Near contacts

Each row is a set of contacts that symmetry makes equal, in the first shell of its two elements. Two elements are listed if their shortest distance is within 1.25 times the larger of their nearest-neighbour distances. A shell ends at the widest gap in their distances that begins within 1.35 times the shortest. σ² is in Å². The last column is the share of the two atoms' separate motion at 300 K that their moving together removes.

| Pair | Length (Å) | In the primitive cell | σ² at 20 K | σ² at 100 K | σ² at 200 K | σ² at 300 K | σ² at 450 K | σ² at 600 K | Correlation |
| --- | --- | --- | --- | --- | --- | --- | --- | --- | --- |
| Mg–I | 2.863 | 2 | 0.0042 | 0.0054 | 0.0084 | 0.0118 | 0.0172 | 0.0227 | 73% |
| Mg–I | 2.895 | 2 | 0.0045 | 0.0058 | 0.0090 | 0.0127 | 0.0185 | 0.0244 | 68% |
| Mg–I | 2.897 | 2 | 0.0045 | 0.0058 | 0.0091 | 0.0129 | 0.0188 | 0.0248 | 68% |
| Mg–I | 2.898 | 2 | 0.0046 | 0.0058 | 0.0091 | 0.0129 | 0.0188 | 0.0249 | 68% |
| Mg–I | 2.898 | 2 | 0.0045 | 0.0058 | 0.0091 | 0.0129 | 0.0188 | 0.0248 | 67% |
| Mg–I | 2.898 | 2 | 0.0045 | 0.0058 | 0.0092 | 0.0129 | 0.0189 | 0.0249 | 67% |
| Mg–I | 2.900 | 2 | 0.0045 | 0.0059 | 0.0092 | 0.0131 | 0.0191 | 0.0252 | 67% |
| Mg–I | 2.902 | 2 | 0.0046 | 0.0059 | 0.0092 | 0.0131 | 0.0191 | 0.0252 | 66% |
| Mg–I | 2.902 | 2 | 0.0046 | 0.0059 | 0.0093 | 0.0132 | 0.0193 | 0.0254 | 67% |
| Mg–I | 2.909 | 2 | 0.0047 | 0.0061 | 0.0096 | 0.0136 | 0.0198 | 0.0261 | 67% |
| Mg–I | 2.911 | 2 | 0.0047 | 0.0061 | 0.0097 | 0.0137 | 0.0201 | 0.0265 | 67% |
| Mg–I | 2.913 | 2 | 0.0047 | 0.0061 | 0.0097 | 0.0138 | 0.0201 | 0.0266 | 65% |
| Mg–I | 2.913 | 2 | 0.0047 | 0.0062 | 0.0098 | 0.0139 | 0.0203 | 0.0268 | 66% |
| Mg–I | 2.914 | 2 | 0.0048 | 0.0062 | 0.0098 | 0.0140 | 0.0204 | 0.0270 | 65% |
| Mg–I | 2.919 | 2 | 0.0051 | 0.0071 | 0.0116 | 0.0165 | 0.0243 | 0.0321 | 68% |
| Mg–I | 2.921 | 2 | 0.0048 | 0.0063 | 0.0101 | 0.0144 | 0.0210 | 0.0278 | 64% |
| Mg–I | 2.921 | 2 | 0.0051 | 0.0071 | 0.0116 | 0.0166 | 0.0244 | 0.0323 | 68% |
| Mg–I | 2.922 | 2 | 0.0048 | 0.0064 | 0.0102 | 0.0145 | 0.0211 | 0.0279 | 64% |
| Te–I | 2.744 | 2 | 0.0015 | 0.0018 | 0.0028 | 0.0040 | 0.0058 | 0.0076 | 90% |
| Te–I | 2.744 | 2 | 0.0015 | 0.0018 | 0.0028 | 0.0039 | 0.0057 | 0.0076 | 90% |
| Te–I | 2.940 | 2 | 0.0020 | 0.0029 | 0.0050 | 0.0072 | 0.0106 | 0.0141 | 82% |
| Te–I | 2.940 | 2 | 0.0020 | 0.0029 | 0.0050 | 0.0072 | 0.0106 | 0.0140 | 82% |
| Te–I | 3.213 | 2 | 0.0026 | 0.0045 | 0.0082 | 0.0120 | 0.0178 | 0.0237 | 71% |
| Te–I | 3.214 | 2 | 0.0026 | 0.0045 | 0.0082 | 0.0120 | 0.0178 | 0.0237 | 70% |

Where a shell is narrow, a measurement sees its thermal σ² and the static variance of its lengths added together. By kind, and split at any gap of over 0.2 Å, these are:

| Pair | Contacts in the primitive cell | Mean length (Å) | Static variance (Å²) | Thermal σ² at 20 K (Å²) | At 300 K | Range of lengths (Å) | Range of σ² at 300 K |
| --- | --- | --- | --- | --- | --- | --- | --- |
| Mg–I | 36 | 2.905 | 0.0002 | 0.0047 | 0.0137 | 2.863 to 2.922 | 0.0118 to 0.0166 |
| Te–I from 2.74 Å | 8 | 2.842 | 0.0096 | 0.0018 | 0.0056 | 2.744 to 2.940 | 0.0039 to 0.0072 |
| Te–I from 3.21 Å | 4 | 3.213 | 0.0000 | 0.0026 | 0.0120 | 3.213 to 3.214 | 0.0120 to 0.0120 |

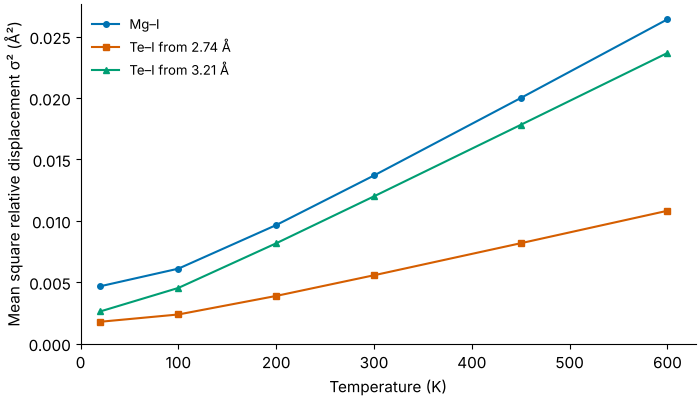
The mean σ² of each kind of near contact in S7. A stiff bond has a small value that rises slowly.

#### Pair distribution

Every pair within 13.5 Å adds a Gaussian of variance σ² at its distance. With ρᵢⱼ(r) the pairs of two elements per Å and per atom, each counted from both of its atoms, ρ the atoms per Å³ and w an element's weight, G(r) = Σ wᵢ·wⱼ·ρᵢⱼ(r)/(⟨w⟩²·r) − 4πr·ρ. Here ρ = 1/36.145. For X-rays w is taken as the atomic number, and for neutrons it is the natural element's scattering length in pymatgen's table. At 300 K, in 1/Å²:

| r (Å) | X-rays | neutrons |
| --- | --- | --- |
| 1.20 | −0.42 | −0.42 |
| 1.30 | −0.45 | −0.45 |
| 1.40 | −0.49 | −0.49 |
| 1.50 | −0.52 | −0.52 |
| 1.60 | −0.56 | −0.56 |
| 1.70 | −0.59 | −0.59 |
| 1.80 | −0.63 | −0.63 |
| 1.90 | −0.66 | −0.66 |
| 2.00 | −0.70 | −0.70 |
| 2.10 | −0.73 | −0.73 |
| 2.20 | −0.76 | −0.76 |
| 2.30 | −0.80 | −0.80 |
| 2.40 | −0.83 | −0.83 |
| 2.50 | −0.87 | −0.86 |
| 2.60 | −0.80 | −0.74 |
| 2.70 | 0.05 | 0.34 |
| 2.80 | 0.50 | 1.72 |
| 2.90 | 0.61 | 2.47 |
| 3.00 | 0.20 | 1.47 |
| 3.10 | −0.47 | −0.08 |
| 3.20 | −0.61 | −0.64 |
| 3.30 | −0.82 | −0.89 |
| 3.40 | −1.08 | −1.10 |
| 3.50 | −1.19 | −1.20 |
| 3.60 | −1.19 | −1.21 |
| 3.70 | −1.03 | −1.11 |
| 3.80 | −0.43 | −0.67 |
| 3.90 | 1.17 | 0.55 |
| 4.00 | 3.73 | 2.56 |
| 4.10 | 5.55 | 4.06 |
| 4.20 | 4.98 | 3.68 |
| 4.30 | 2.78 | 1.93 |
| 4.40 | 0.70 | 0.22 |
| 4.50 | −0.55 | −0.79 |
| 4.60 | −1.11 | −1.21 |
| 4.70 | −1.28 | −1.26 |
| 4.80 | −1.22 | −1.00 |
| 4.90 | −1.02 | −0.49 |
| 5.00 | −0.81 | 0.02 |
| 5.10 | −0.75 | 0.13 |
| 5.20 | −0.91 | −0.26 |
| 5.30 | −1.18 | −0.84 |
| 5.40 | −1.41 | −1.30 |
| 5.50 | −1.44 | −1.49 |
| 5.60 | −1.11 | −1.35 |
| 5.70 | −0.45 | −0.93 |
| 5.80 | 0.19 | −0.51 |
| 5.90 | 0.24 | −0.48 |
| 6.00 | −0.33 | −0.85 |
| 6.10 | −0.93 | −1.17 |
| 6.20 | −1.16 | −1.04 |
| 6.30 | −0.95 | −0.29 |
| 6.40 | −0.45 | 0.93 |
| 6.50 | 0.00 | 1.93 |
| 6.60 | 0.12 | 1.98 |
| 6.70 | −0.03 | 1.19 |
| 6.80 | 0.00 | 0.42 |
| 6.90 | 0.79 | 0.47 |
| 7.00 | 2.49 | 1.51 |
| 7.10 | 4.23 | 2.76 |
| 7.20 | 4.67 | 3.07 |
| 7.30 | 3.39 | 2.05 |
| 7.40 | 1.26 | 0.39 |
| 7.50 | −0.62 | −1.08 |
| 7.60 | −1.80 | −1.99 |
| 7.70 | −2.34 | −2.41 |
| 7.80 | −2.48 | −2.51 |
| 7.90 | −2.30 | −2.35 |
| 8.00 | −1.77 | −1.91 |

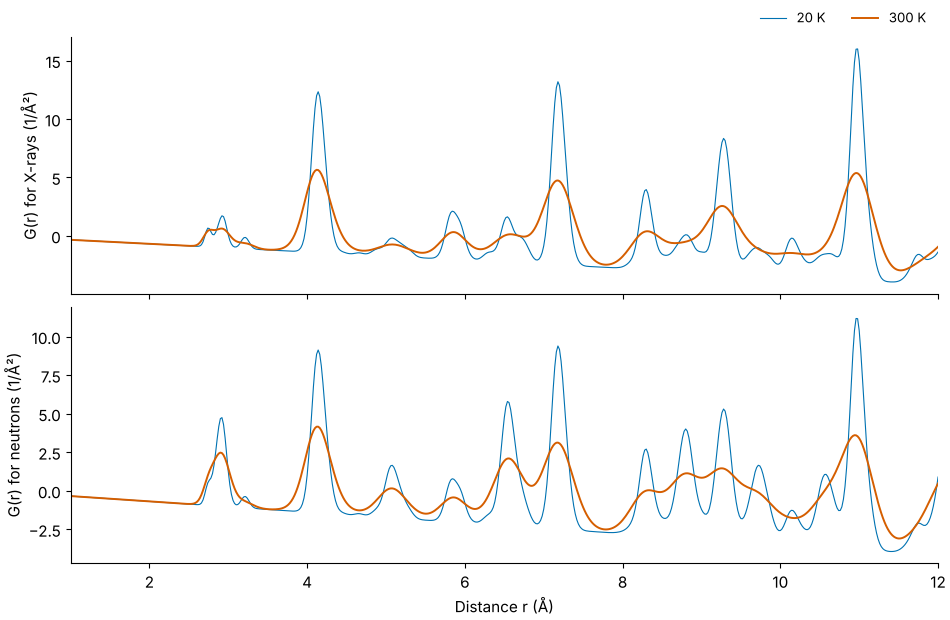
The reduced pair distribution function of S7 at 20 and 300 K, weighted for X-rays and for neutrons. The peaks' widths come from harmonic vibration alone, with no instrument's blur.

#### Kinetic energies and isotopes

An atom's kinetic energy K is half of its share of every mode's energy, and its mean force constant is its mass times its mean square angular frequency. K exceeds the classical 3kT/2 by an amount that, when hot, goes as the force constant over the mass, so among one element's sites the stiffest draws the heavy isotopes most. Modes too soft to count elsewhere are given their classical energy here. For a nominal isotope one unit heavier than the element's mean mass m, whether or not it has one, ln β = (K/kT − 3/2)/(m + 1), to first order in the mass. For the first site below at 300 K that is (41.751/25.852 − 1.5)/(24.30 + 1) = 4.54×10⁻³. Between two phases at equilibrium the difference of their 1000 ln β is the vibrational part of the fractionation, per thousand. In the heaviest elements the nucleus's size matters more.

| Element | Atoms | Nearest neighbour (Å) | K at 20 K (meV) | K at 300 K | K at 600 K | Force constant (N/m) | 1000 ln β at 300 K | At 600 K |
| --- | --- | --- | --- | --- | --- | --- | --- | --- |
| Mg | 2 | 2.895 | 18.144 | 41.751 | 79.063 | 58 | 4.54 | 1.15 |
| Mg | 2 | 2.898 | 18.177 | 41.761 | 79.068 | 59 | 4.56 | 1.16 |
| Mg | 1 | 2.897 | 18.166 | 41.759 | 79.067 | 58 | 4.56 | 1.15 |
| Mg | 1 | 2.863 | 17.684 | 41.617 | 78.994 | 56 | 4.34 | 1.10 |
| Te | 2 | 2.744 | 11.490 | 40.143 | 78.244 | 140 | 0.41 | 0.10 |
| I | 2 | 2.898 | 7.661 | 39.351 | 77.844 | 58 | 0.17 | 0.04 |
| I | 2 | 2.911 | 7.512 | 39.325 | 77.831 | 55 | 0.17 | 0.04 |
| I | 2 | 2.744 | 6.846 | 39.316 | 77.827 | 55 | 0.16 | 0.04 |
| I | 2 | 2.913 | 7.500 | 39.323 | 77.830 | 55 | 0.16 | 0.04 |
| I | 2 | 2.919 | 7.074 | 39.280 | 77.808 | 51 | 0.15 | 0.04 |
| I | 2 | 2.863 | 7.275 | 39.279 | 77.807 | 51 | 0.15 | 0.04 |
| I | 2 | 2.921 | 7.068 | 39.279 | 77.807 | 51 | 0.15 | 0.04 |
| I | 2 | 2.897 | 7.703 | 39.360 | 77.848 | 59 | 0.18 | 0.04 |
| I | 2 | 2.744 | 6.848 | 39.317 | 77.827 | 55 | 0.16 | 0.04 |
| I | 2 | 2.895 | 7.712 | 39.361 | 77.849 | 59 | 0.18 | 0.04 |

### Limits

As a test, six supercells were drawn from the harmonic phonons' own distribution of displacements, with zero-point motion. This is the rms force that the harmonic constants miss in them, as a share of the whole, at the first of 100, 300 and 600 K where it passes 40%. A large share need not shift an element's mean frequency much.

| T (K) | All atoms of S7 | Mg | Te | I |
| --- | --- | --- | --- | --- |
| 600 | 42% | 47% | 35% | 40% |

The motion is harmonic, so the peaks are symmetric. These values have no error bar of their own. With the force constants interpolated between the supercell's own wave vectors, S7 has imaginary modes down to 0.10i THz, which are left out of any sum that meets them. At q = (0, 0, −1/4) in the conventional cell's reciprocal axes, interpolation gives 0.10i THz, and a supercell that holds that wave vector gives 0.18 THz. So that mode is an artefact of the interpolation. In S7 42% of the rms force at 600 K isn't harmonic, so its values at that temperature and above are rough. No separate long-range electric term is added to the phonons, so the splitting of longitudinal from transverse optical modes is missing at Γ and rough near it.

## Optical properties of Mg3TeI10 in polymorph S7

It is one ordered structure, in space group P-1.

#### Set-up

The cell has 28 atoms, and these vectors in Å, which fix the axes x, y and z and all fractional coordinates: a₁ = (7.2246, -0.0028, 0.0020); a₂ = (-3.6144, 10.4370, 0.0067); a₃ = (-2.4170, -4.1680, 13.8122). The ground state is that of r²SCAN+rVV10 in VASP, at 600 eV on a 4×3×2 mesh, with 164 valence electrons.

```
       N       E                     dE             d eps       ncg     rms          rms(c)
DAV:   1    -0.584851649365E+03   -0.58485E+03   -0.58628E+00  3405   0.730E+00    0.544E+00
DAV:   2    -0.584669025225E+03    0.18262E+00   -0.56568E-01  3810   0.197E+00    0.642E+00
DAV:   3    -0.584667767166E+03    0.12581E-02   -0.69213E-02  4320   0.541E-01    0.507E+00
DAV:   4    -0.584646408673E+03    0.21358E-01   -0.48642E-02  3780   0.561E-01    0.118E+00
DAV:   5    -0.584647647394E+03   -0.12387E-02   -0.15500E-02  4035   0.253E-01    0.482E-01
DAV:   6    -0.584647513538E+03    0.13386E-03   -0.48568E-04  4200   0.554E-02    0.399E-01
DAV:   7    -0.584647362854E+03    0.15068E-03   -0.39905E-04  4245   0.522E-02    0.122E-01
DAV:   8    -0.584647379077E+03   -0.16222E-04   -0.33601E-04  4020   0.395E-02    0.105E-01
DAV:   9    -0.584647372867E+03    0.62096E-05   -0.35199E-05  3780   0.160E-02
   1 F= -.58464737E+03 E0= -.58464737E+03  d E =-.171384E-12
```

Its density was then held while many empty bands were found on other meshes. ε₂ is the sum of the squared dipoles of all the vertical transitions at each energy, integrated by tetrahedra, and ε₁ follows from it by the Kramers–Kronig relation. This treats electrons and holes as independent, so it has no excitons, no local fields and no transitions that need a phonon. These are the optical run's main settings.

```
ENCUT = 600
NBANDS = 373
ISMEAR = -5
SIGMA = 0.03
METAGGA = R2SCAN
LUSE_VDW = True
BPARAM = 11.95
CPARAM = 0.0093
ICHARG = 11
LOPTICS = True
OMEGAMAX = 120
NEDOS = 12001
CSHIFT = 1e-06
```

#### Convergence

On the 3×2×2 mesh VASP's real part begins with the static tensor:

```
  frequency dependent      REAL DIELECTRIC FUNCTION (independent particle, no local field effects) density-density
     E(ev)        X           Y           Z          XY          YZ          ZX
    0.000000    6.460082    5.990918    5.907554   -0.011345   -0.001200    0.160288
```

On the 4×3×2 mesh VASP's real part begins with the static tensor:

```
  frequency dependent      REAL DIELECTRIC FUNCTION (independent particle, no local field effects) density-density
     E(ev)        X           Y           Z          XY          YZ          ZX
    0.000000    6.449124    5.963782    5.889094    0.000075   -0.002710    0.164472
```

| Mesh | Distinct points | Bands | Complete to (eV) | Least direct gap (eV) | ε₁(0) along x | Along y | Along z | Mean |
| --- | --- | --- | --- | --- | --- | --- | --- | --- |
| 3×2×2 | 8 | 420 | 25.46 | 2.170 | 6.460 | 5.991 | 5.908 | 6.120 |
| 4×3×2 | 14 | 420 | 25.42 | 2.141 | 6.449 | 5.964 | 5.889 | 6.101 |

A run is complete up to its top band's lowest level, measured from the valence top. VASP rounds the number of bands up to suit its processors, so two meshes can have unlike numbers. The finer mesh is the one used from here on. As a check, the static limit was also summed directly from the dipoles at the mesh's points, as ε = 1 + (8π e²/V) Σ w r²/ΔE, where r² is the squared dipole as a mean over x, y and z, with e² = 14.400 eV Å, V = 1041.63 Å³ and w each point's weight with its spins. That gives 6.103, against 6.101 from VASP. Up to 23 eV, where both runs are complete, this sum is 6.102 on the coarser mesh and 6.095 on the finer. The table shows how this sum and the oscillator strengths build up with the transitions' energy.

| Up to (eV) | ε₁(0) so far | Electrons' worth of strength |
| --- | --- | --- |
| 3 | 2.332 | 6.81 |
| 4 | 3.244 | 14.72 |
| 5 | 3.404 | 17.09 |
| 6 | 3.693 | 23.96 |
| 7 | 4.252 | 42.02 |
| 8 | 4.956 | 71.84 |
| 9 | 5.392 | 95.45 |
| 10 | 5.624 | 111.15 |
| 12 | 5.879 | 133.89 |
| 14 | 5.980 | 146.58 |
| 16 | 6.032 | 155.35 |
| 18 | 6.063 | 162.00 |
| 20 | 6.081 | 166.92 |
| 22 | 6.092 | 170.40 |
| 24 | 6.098 | 172.75 |
| 26 | 6.101 | 174.46 |
| 28 | 6.102 | 175.04 |
| 30 | 6.103 | 175.16 |
| all | 6.103 | 175.23 |

A complete set of bands would give about the cell's 164 electrons, so 0 are missing, all in transitions above 25.42 eV. One electron's strength at the energy ΔE adds (4π e² ħ²/mV)/ΔE² = 1.32 eV²/ΔE² to the static permittivity. So the permittivity here is too low, by at most 0 × 1.32/25.42² = 0.00, and by less as far as those transitions lie higher.

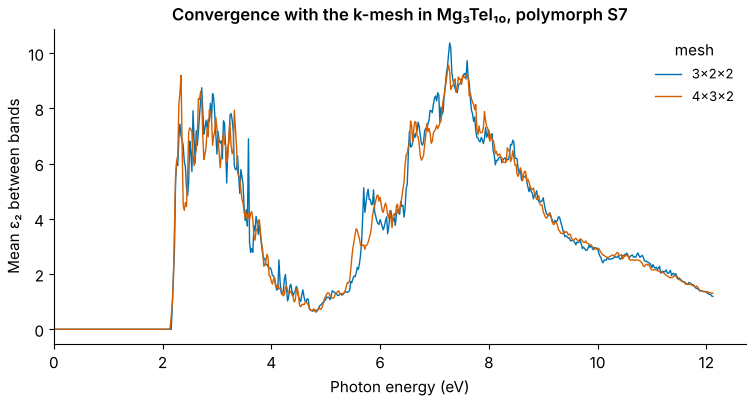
The mean ε₂ of transitions between bands on each k-mesh, as calculated, with no shift and no further smoothing.

#### The gap

The band edges were sought on the finer mesh and in a further run at the held density, at Γ and at the band edges' own points. These are VASP's levels in eV round the gap, where the edges and the least direct gap lie.

```
 k-point     2 :       0.0000    0.0000    0.0000
  band No.  band energies     occupation
     81       2.0331      2.00000
     82       2.1103      2.00000
     83       4.3023      0.00000
     84       4.3112      0.00000
 k-point     3 :       0.2500   -0.2500    0.0000
  band No.  band energies     occupation
     81       2.0206      2.00000
     82       2.0748      2.00000
     83       4.1982      0.00000
     84       4.2880      0.00000
```

So r²SCAN+rVV10 has the valence top at Γ and the conduction bottom at (0.25, -0.25, 0), and its gap is 4.1982 − 2.1103 = 2.088 eV. The least direct gap is 2.123 eV, at (0.25, -0.25, 0).

A semilocal functional tends to make gaps too narrow, so the levels were calculated again in the hybrid HSE06. A gap needs fewer k-points than a spectrum does. It was run at 500 eV on a 3×2×2 mesh, with the band edges' own points added at no weight where the mesh lacks them. r²SCAN was run first with the same settings and no rVV10, to give the starting orbitals and a gap to compare with.

```
 k-point     1 :       0.0000    0.0000    0.0000
  band No.  band energies     occupation
     81       2.0342      2.00000
     82       2.1103      2.00000
     83       4.3088      0.00000
     84       4.3171      0.00000
 k-point     9 :       0.2500   -0.2500    0.0000
  band No.  band energies     occupation
     81       2.0214      2.00000
     82       2.0749      2.00000
     83       4.2067      0.00000
     84       4.2950      0.00000
```

Its gap is 4.2067 − 2.1103 = 2.096 eV, and its least direct gap among these few points 2.132 eV. The hybrid then took these settings and cycles.

```
ENCUT = 500
NBANDS = 100
GGA = PE
LHFCALC = True
HFSCREEN = 0.20787
PRECFOCK = Fast
```

```
       N       E                     dE             d eps       ncg     rms          rms(c)
DAV:   1    -0.795902296719E+02   -0.79590E+02   -0.32229E+00  1980   0.683E+00    0.846E-01
DAV:   2    -0.796189615507E+02   -0.28732E-01   -0.18018E-01  2620   0.112E+00    0.760E-01
DAV:   3    -0.796142363758E+02    0.47252E-02   -0.90194E-03  2680   0.287E-01    0.586E-01
DAV:   4    -0.796117483297E+02    0.24880E-02   -0.38968E-03  2360   0.154E-01    0.435E-01
DAV:   5    -0.796107400604E+02    0.10083E-02   -0.15689E-03  1900   0.976E-02    0.326E-01
DAV:   6    -0.796102444314E+02    0.49563E-03   -0.53130E-04  1300   0.636E-02    0.246E-01
DAV:   7    -0.796099927229E+02    0.25171E-03   -0.30443E-04  1300   0.499E-02
   1 F= -.79609993E+02 E0= -.79609993E+02  d E =-.206322E-16
```

These are its levels at every point that was run.

```
 k-point     1 :       0.0000    0.0000    0.0000
  band No.  band energies     occupation
     81       1.6223      2.00000
     82       1.7891      2.00000
     83       4.4487      0.00000
     84       4.4578      0.00000
 k-point     2 :       0.3333    0.0000    0.0000
  band No.  band energies     occupation
     81       1.6419      2.00000
     82       1.7093      2.00000
     83       4.3658      0.00000
     84       4.4420      0.00000
 k-point     3 :       0.0000    0.5000    0.0000
  band No.  band energies     occupation
     81       1.5769      2.00000
     82       1.7143      2.00000
     83       4.4011      0.00000
     84       4.4074      0.00000
 k-point     4 :       0.3333    0.5000    0.0000
  band No.  band energies     occupation
     81       1.6176      2.00000
     82       1.6370      2.00000
     83       4.4052      0.00000
     84       4.5079      0.00000
 k-point     5 :       0.0000    0.0000    0.5000
  band No.  band energies     occupation
     81       1.6655      2.00000
     82       1.7653      2.00000
     83       4.4310      0.00000
     84       4.4448      0.00000
 k-point     6 :       0.3333    0.0000    0.5000
  band No.  band energies     occupation
     81       1.6206      2.00000
     82       1.7077      2.00000
     83       4.3516      0.00000
     84       4.4631      0.00000
 k-point     7 :       0.0000    0.5000    0.5000
  band No.  band energies     occupation
     81       1.5413      2.00000
     82       1.6972      2.00000
     83       4.4132      0.00000
     84       4.4137      0.00000
 k-point     8 :       0.3333    0.5000    0.5000
  band No.  band energies     occupation
     81       1.5724      2.00000
     82       1.6292      2.00000
     83       4.4208      0.00000
     84       4.5021      0.00000
 k-point     9 :       0.2500   -0.2500    0.0000
  band No.  band energies     occupation
     81       1.6795      2.00000
     82       1.7161      2.00000
     83       4.3529      0.00000
     84       4.4293      0.00000
```

The valence top lies at Γ and the conduction bottom at (0.333, 0, 0.5), so the gap is 4.3516 − 1.7891 = 2.563 eV. Among these points the least direct gap is 2.637 eV, at (0.25, -0.25, 0). At the same settings the hybrid thus changes the gap by +0.466 eV. Those settings, with no rVV10, a lower cutoff and fewer points, take the gap from r²SCAN+rVV10's 2.088 to 2.096 eV, which no error bar here covers. Against the gap of the spectrum's own bands, HSE06's lies 2.5625 − 2.0879 = 0.4746 eV higher. Moving all their empty levels up by that puts their least direct gap at 2.123 + 0.475 = 2.60 eV.

For an error bar both were run again on a 2×1×1 mesh. First r²SCAN, then HSE06:

```
 k-point     1 :       0.0000    0.0000    0.0000
  band No.  band energies     occupation
     81       2.0398      2.00000
     82       2.1163      2.00000
     83       4.3107      0.00000
     84       4.3200      0.00000
 k-point     3 :       0.2500   -0.2500    0.0000
  band No.  band energies     occupation
     81       2.0249      2.00000
     82       2.0803      2.00000
     83       4.2098      0.00000
     84       4.2970      0.00000
```

```
 k-point     1 :       0.0000    0.0000    0.0000
  band No.  band energies     occupation
     81       1.6204      2.00000
     82       1.7868      2.00000
     83       4.4564      0.00000
     84       4.4654      0.00000
 k-point     3 :       0.2500   -0.2500    0.0000
  band No.  band energies     occupation
     81       1.6823      2.00000
     82       1.7197      2.00000
     83       4.3544      0.00000
     84       4.4315      0.00000
```

Here the gaps are 4.2098 − 2.1163 = 2.094 eV and 4.3544 − 1.7868 = 2.568 eV, so the hybrid's change is +0.474 eV. HSE06's gaps on the two meshes differ by |2.5625 − 2.5676| = 0.0051 eV.

Heavy atoms' orbitals make up part of the band edges, so r²SCAN was also run with spinors and spin–orbit coupling, self-consistently on a 2×2×1 mesh with the band edges' own points added. These are the edges without the coupling, and then with it, where each level holds one electron.

```
 k-point     1 :       0.0000    0.0000    0.0000
  band No.  band energies     occupation
     81       2.0341      2.00000
     82       2.1102      2.00000
     83       4.3085      0.00000
     84       4.3158      0.00000
 k-point     5 :       0.2500   -0.2500    0.0000
  band No.  band energies     occupation
     81       2.0220      2.00000
     82       2.0751      2.00000
     83       4.2061      0.00000
     84       4.2943      0.00000
```

```
 k-point     1 :       0.0000    0.0000    0.0000
  band No.  band energies     occupation
    161       2.2880      1.00000
    162       2.2880      1.00000
    163       2.3665      1.00000
    164       2.3665      1.00000
    165       4.1305      0.00000
    166       4.1305      0.00000
    167       4.2716      0.00000
    168       4.2716      0.00000
```

The gap goes from 4.2061 − 2.1102 = 2.096 eV to 4.1305 − 2.3665 = 1.764 eV, a change of -0.332 eV. Added to HSE06's gap, that gives 2.23 eV. The spectrum below leaves the coupling out.

#### Which transitions are allowed

A transition's oscillator strength along an axis is f = ΔE |r|² / (ħ²/2m), with r the dipole between its two states, read from VASP's file WAVEDER. It is added up over degenerate levels, for one spin. ħ²/2m is 3.810 eV Å². Here and below, physical constants are CODATA's. V1 is the highest filled band and C1 the lowest empty one. Here a transition counts as allowed if f reaches 0.05 along some axis, as forbidden if it stays under 0.001, and as weak in between. These are the lowest at the points of the further run, among those from at most the 11 highest filled bands to at most the 7 lowest empty ones, with r²SCAN+rVV10's own energies.

At (0.25, 0, 0.5):

| ΔE (eV) | From | To | r² along x, y, z (Å²) | f along x | f along y | f along z | Kind |
| --- | --- | --- | --- | --- | --- | --- | --- |
| 2.141 | V1 (I p 98%) | C1 (I p 48% and Te p 43%) | 0.0132, 0.0154, 0.0018 | 0.0074 | 0.0086 | 0.0010 | weak |
| 2.209 | V2 (I p 92%) | C1 (I p 48% and Te p 43%) | 0.0001, 1.0787, 0.0043 | 0.0000 | 0.6254 | 0.0025 | allowed |
| 2.236 | V1 (I p 98%) | C2 (I p 48% and Te p 44%) | 0.2199, 0.2217, 0.0023 | 0.1290 | 0.1301 | 0.0013 | allowed |
| 2.267 | V3 (I p 96%) | C1 (I p 48% and Te p 43%) | 0.2453, 0.3274, 0.0964 | 0.1459 | 0.1948 | 0.0573 | allowed |
| 2.304 | V2 (I p 92%) | C2 (I p 48% and Te p 44%) | 1.0307, 0.0271, 0.0580 | 0.6232 | 0.0164 | 0.0351 | allowed |
| 2.362 | V3 (I p 96%) | C2 (I p 48% and Te p 44%) | 0.0944, 0.0050, 0.0098 | 0.0585 | 0.0031 | 0.0060 | allowed |
| 2.374 | V4 (I p 98%) | C1 (I p 48% and Te p 43%) | 0.0244, 0.0147, 0.0150 | 0.0152 | 0.0091 | 0.0094 | weak |
| 2.394 | V5 (I p 98%) | C1 (I p 48% and Te p 43%) | 0.2360, 0.0340, 0.0000 | 0.1483 | 0.0214 | 0.0000 | allowed |
| 2.415 | V1 (I p 98%) | C3 (I p 49% and Te p 43%) | 0.0258, 0.1938, 0.0561 | 0.0164 | 0.1229 | 0.0355 | allowed |
| 2.469 | V4 (I p 98%) | C2 (I p 48% and Te p 44%) | 0.1728, 0.0094, 0.0419 | 0.1120 | 0.0061 | 0.0272 | allowed |
| 2.483 | V2 (I p 92%) | C3 (I p 49% and Te p 43%) | 0.1012, 0.0343, 0.2800 | 0.0660 | 0.0224 | 0.1825 | allowed |
| 2.489 | V5 (I p 98%) | C2 (I p 48% and Te p 44%) | 0.0197, 0.0216, 0.0621 | 0.0129 | 0.0141 | 0.0406 | weak |

At Γ:

| ΔE (eV) | From | To | r² along x, y, z (Å²) | f along x | f along y | f along z | Kind |
| --- | --- | --- | --- | --- | --- | --- | --- |
| 2.192 | V1 (I p 94%) | C1 (I p 49% and Te p 43%) | 0.0000, 0.0000, 0.0000 | 0.0000 | 0.0000 | 0.0000 | forbidden |
| 2.201 | V1 (I p 94%) | C2 (Te p 47% and I p 47%) | 1.4520, 0.0000, 0.0080 | 0.8387 | 0.0000 | 0.0046 | allowed |
| 2.223 | V1 (I p 94%) | C3 (I p 49% and Te p 43%) | 0.0000, 0.0000, 0.0000 | 0.0000 | 0.0000 | 0.0000 | forbidden |
| 2.269 | V2 (I p 99%) | C1 (I p 49% and Te p 43%) | 0.1713, 0.1120, 0.0225 | 0.1020 | 0.0667 | 0.0134 | allowed |
| 2.278 | V2 (I p 99%) | C2 (Te p 47% and I p 47%) | 0.0000, 0.0000, 0.0000 | 0.0000 | 0.0000 | 0.0000 | forbidden |
| 2.298 | V3 (I p 98%) | C1 (I p 49% and Te p 43%) | 0.0000, 0.0000, 0.0000 | 0.0000 | 0.0000 | 0.0000 | forbidden |
| 2.300 | V2 (I p 99%) | C3 (I p 49% and Te p 43%) | 0.0485, 0.4275, 0.0008 | 0.0293 | 0.2580 | 0.0005 | allowed |
| 2.307 | V3 (I p 98%) | C2 (Te p 47% and I p 47%) | 0.0007, 0.2035, 0.0003 | 0.0004 | 0.1232 | 0.0002 | allowed |
| 2.329 | V3 (I p 98%) | C3 (I p 49% and Te p 43%) | 0.0000, 0.0000, 0.0000 | 0.0000 | 0.0000 | 0.0000 | forbidden |
| 2.334 | V4 (I p 98%) | C1 (I p 49% and Te p 43%) | 0.0000, 0.0000, 0.0000 | 0.0000 | 0.0000 | 0.0000 | forbidden |
| 2.343 | V1 (I p 94%) | C4 (I p 48% and Te p 44%) | 0.0000, 0.0000, 0.0000 | 0.0000 | 0.0000 | 0.0000 | forbidden |
| 2.343 | V4 (I p 98%) | C2 (Te p 47% and I p 47%) | 0.0550, 0.0001, 0.0005 | 0.0338 | 0.0000 | 0.0003 | weak |

At (0.25, -0.25, 0):

| ΔE (eV) | From | To | r² along x, y, z (Å²) | f along x | f along y | f along z | Kind |
| --- | --- | --- | --- | --- | --- | --- | --- |
| 2.123 | V1 (I p 99%) | C1 (I p 48% and Te p 43%) | 0.0073, 0.0557, 0.0000 | 0.0041 | 0.0310 | 0.0000 | weak |
| 2.178 | V2 (I p 94%) | C1 (I p 48% and Te p 43%) | 0.0060, 0.8911, 0.0118 | 0.0034 | 0.5093 | 0.0067 | allowed |
| 2.213 | V1 (I p 99%) | C2 (I p 48% and Te p 44%) | 0.0013, 0.1092, 0.0246 | 0.0008 | 0.0635 | 0.0143 | allowed |
| 2.263 | V3 (I p 95%) | C1 (I p 48% and Te p 43%) | 0.2583, 0.5044, 0.1069 | 0.1534 | 0.2996 | 0.0635 | allowed |
| 2.267 | V2 (I p 94%) | C2 (I p 48% and Te p 44%) | 1.0815, 0.0904, 0.0648 | 0.6436 | 0.0538 | 0.0386 | allowed |
| 2.311 | V4 (I p 97%) | C1 (I p 48% and Te p 43%) | 0.1138, 0.0057, 0.0121 | 0.0690 | 0.0035 | 0.0073 | allowed |
| 2.353 | V3 (I p 95%) | C2 (I p 48% and Te p 44%) | 0.1614, 0.0124, 0.0004 | 0.0997 | 0.0077 | 0.0003 | allowed |
| 2.401 | V4 (I p 97%) | C2 (I p 48% and Te p 44%) | 0.1268, 0.0150, 0.0018 | 0.0799 | 0.0095 | 0.0011 | allowed |
| 2.413 | V1 (I p 99%) | C3 (I p 49% and Te p 43%) | 0.0546, 0.1434, 0.0105 | 0.0346 | 0.0908 | 0.0066 | allowed |
| 2.414 | V5 (I p 98%) | C1 (I p 48% and Te p 43%) | 0.3280, 0.0283, 0.0007 | 0.2078 | 0.0179 | 0.0005 | allowed |
| 2.468 | V2 (I p 94%) | C3 (I p 49% and Te p 43%) | 0.0746, 0.0102, 0.2031 | 0.0483 | 0.0066 | 0.1316 | allowed |
| 2.490 | V6 (I p 98%) | C1 (I p 48% and Te p 43%) | 0.0293, 0.0005, 0.0000 | 0.0191 | 0.0003 | 0.0000 | weak |

The lowest transition, at (0.25, -0.25, 0), goes from I p 99% to I p 48% and Te p 43%. It is weak, with f = 0.031 along y. The lowest allowed one at the points listed lies 0.055 eV higher, at (0.25, -0.25, 0).

#### The spectrum

These are rows of VASP's imaginary part, every 0.1 eV and then every 0.5, on the 4×3×2 mesh, from just under the gap, before any shift.

```
  frequency dependent IMAGINARY DIELECTRIC FUNCTION (independent particle, no local field effects) density-density
     E(ev)      X         Y         Z        XY        YZ        ZX
    1.900000    0.000000    0.000000    0.000000    0.000000    0.000000    0.000000
    2.000000    0.000000    0.000000    0.000000    0.000000    0.000000    0.000000
    2.100000    0.000000    0.000000    0.000000    0.000000    0.000000    0.000000
    2.200000    2.336478    2.499277    0.066719   -0.572983   -0.055457    0.257967
    2.300000   15.828271    7.148207    1.238918    1.119707    0.289219    2.904681
    2.400000    8.131103    2.591761    2.210331    0.076951   -0.143486    1.900556
    2.500000    9.181066    9.060246    4.190040    0.486190    0.288336    1.522711
    2.600000    7.366724    7.014464    4.709209   -0.073405   -0.014373    1.217308
    2.700000    8.444184    6.841741   10.544262    0.112814   -0.290140    1.823264
    2.800000    6.336685    5.970295    7.254196    0.458633    0.103474    1.607466
    2.900000    7.919329    5.376122   10.672578   -0.918074    0.919153    0.569110
    3.000000    7.637142    5.361408    8.404729    1.078570   -0.989980   -0.619715
    3.100000    8.608817    5.204942    7.022481   -0.231025    0.296979   -0.184978
    3.200000    6.810565    5.578671    6.327035   -0.431384    0.206009    1.185274
    3.300000    6.613519    4.805214    7.158829   -0.232593   -0.353532    1.516025
    3.400000    5.007806    4.260405    6.824556    0.351185    0.024379   -0.541818
    3.500000    2.857895    4.166890    5.747082    0.273555   -0.463048   -0.487670
    3.600000    2.980122    3.878318    4.934351   -0.429605    0.059668   -0.952053
    3.700000    2.312785    3.807474    3.509144    0.317984    0.001765   -0.236537
    3.800000    2.262969    4.063668    4.103369    0.047169   -0.044990   -1.406456
    3.900000    1.722331    2.852875    2.883918   -0.105531    0.015297   -1.088351
    4.000000    1.152718    2.461053    1.599932   -0.041813    0.032310   -0.445634
    4.100000    0.799807    1.771986    1.807992    0.046593    0.024329   -0.204197
    4.200000    0.734187    1.025774    2.249086    0.044785    0.092481   -0.299984
    4.300000    0.774320    1.104628    1.962977    0.000717   -0.355199   -0.259047
    4.400000    1.036802    1.265139    1.296279   -0.029797   -0.063310   -0.404929
    4.500000    0.935263    1.448426    1.414764    0.088672   -0.083716    0.133087
    4.600000    0.920327    0.939615    0.716361    0.110804    0.011428   -0.313066
    4.700000    0.873172    0.683206    0.712595   -0.087836   -0.031814   -0.185820
    4.800000    0.769511    0.704292    0.499540   -0.082536    0.014450   -0.089544
    4.900000    0.885012    0.621646    0.644368    0.052426   -0.016012   -0.167167
    5.000000    1.048882    1.707583    0.798119    0.082986    0.019050   -0.165417
    5.100000    1.236622    1.247898    1.042234   -0.078168   -0.078321   -0.013385
    5.200000    1.166540    0.961193    1.786376   -0.092260    0.051580   -0.319417
    5.300000    1.590239    0.967739    1.379937    0.002753    0.049450   -0.164589
    5.400000    1.649284    1.904498    1.566648   -0.019932    0.107858    0.125861
    5.500000    3.570547    3.654859    1.626078   -0.144797    0.132616    0.010332
    5.600000    3.173477    5.136166    1.794816    0.267812   -0.072444   -0.113628
    5.700000    3.221970    4.025671    1.925408    0.454210   -0.137303   -0.074785
    5.800000    3.649129    4.293901    1.987748   -0.077178   -0.100161    0.105439
    5.900000    6.287310    4.997847    2.126364    0.073549   -0.246421    0.289410
    6.000000    7.692578    5.093528    2.383575    0.781600   -0.146979   -0.172921
    6.100000    5.691704    5.017750    3.137372   -0.457503   -0.058800   -0.753796
    6.200000    3.943006    4.364443    3.766496    0.468649    0.077425   -0.358423
    6.300000    4.785214    4.504768    3.985250   -0.596689    0.158952   -0.237827
    6.400000    5.038401    4.711037    4.625167   -0.319521   -0.025847   -0.270246
    6.500000    6.858288    6.983687    5.381178   -0.290303    0.330369   -0.485643
    6.600000    7.549115    7.665127    5.297465    0.443696   -0.090788   -0.500463
    6.700000    6.898137    7.848495    6.026854    0.367828    0.187381   -0.346041
    6.800000    5.683993    6.789284    6.138682    0.342983   -0.235577   -0.129850
    6.900000    6.276808    7.303524    8.454757    0.228996    0.148649    0.075575
    7.000000    6.710291    6.606390    8.120943   -0.353123    0.405113   -0.335568
    7.100000    6.974003    6.953025    8.769100    0.081496   -0.332835    0.263266
    7.200000    7.612465    8.886658    9.745611   -0.281808    0.220460   -0.138155
    7.300000    8.657652    8.115976    8.958969    0.219112   -0.235497    0.183139
    7.400000    8.869818    7.368884    9.359480   -0.237389   -0.009736    1.112715
    7.500000    8.339896    8.323040    9.702171   -0.279845    0.211012    0.394601
    7.600000    8.938479    8.507091   10.048581   -0.030787    0.105204    0.596228
    7.700000    7.915732    7.370257    9.148483    0.568226   -0.165213   -0.006570
    7.800000    6.683474    6.488062    7.821165    0.061028   -0.240182   -0.310221
    7.900000    6.828147    6.829026    8.093099    0.054060    0.189580   -0.321436
    8.000000    6.500962    6.503060    7.478038   -0.091230    0.243165    0.109104
    8.100000    6.477358    6.347737    7.233093    0.209221   -0.156991    0.425084
    8.200000    6.056985    6.019946    7.224009   -0.009637   -0.051244   -0.099089
    8.300000    5.668323    5.720439    6.660226   -0.269315   -0.060694   -0.081669
    8.400000    5.731129    5.595608    6.939705   -0.026026    0.015968   -0.161351
    8.500000    5.095875    6.024624    6.889780   -0.227066    0.265893   -0.336900
    8.600000    5.463126    5.731913    6.100897    0.119084    0.120447   -0.263347
    8.700000    5.181509    5.635856    5.061735    0.158789   -0.116160    0.367312
    8.800000    4.940612    5.334764    4.872836   -0.414156   -0.014421    0.485910
    8.900000    4.656255    5.090146    4.543508   -0.209815    0.081224    0.272407
    9.000000    4.192258    4.261454    4.190130    0.030402   -0.030203   -0.016237
    9.100000    4.014386    3.814867    4.585697    0.174825   -0.189069    0.191716
    9.200000    3.690742    3.780353    4.091574    0.386106   -0.332803   -0.187521
    9.300000    3.330222    3.896416    3.509518    0.060600    0.215405    0.088278
    9.400000    3.287614    3.777879    3.366253   -0.081533   -0.110624   -0.034032
    9.500000    3.412850    3.643756    3.384001   -0.049124   -0.070593    0.004135
    9.600000    3.304963    3.522724    3.083798   -0.075770    0.067582   -0.164435
    9.700000    3.317950    3.491707    2.899348   -0.015813    0.091427   -0.171219
    9.800000    3.150952    3.187243    3.054506    0.094768    0.060651   -0.147442
    9.900000    2.992280    3.159814    2.838708    0.058737    0.047314   -0.125742
   10.000000    2.862450    3.015404    2.832947   -0.018954   -0.048914    0.033489
   10.100000    2.681712    2.733126    2.636699   -0.085745   -0.078585    0.042834
   10.200000    2.442075    2.736079    2.555065   -0.085664    0.100703   -0.090630
   10.300000    2.739309    2.735689    2.451209   -0.010702    0.040589   -0.105063
   10.400000    2.845482    2.598929    2.547421   -0.025167   -0.013520   -0.133838
   10.500000    2.866496    2.759956    2.437344    0.135266   -0.043266   -0.118974
   10.600000    2.600071    2.525571    2.401623   -0.013912   -0.111665    0.015607
   10.700000    2.554285    2.489166    2.494641   -0.007903    0.013261    0.104479
   10.800000    2.483670    2.399041    2.381767   -0.015522   -0.027006    0.133177
   10.900000    2.516210    2.366360    2.158797   -0.026513   -0.036391    0.032377
   11.000000    2.218809    2.145900    2.088307   -0.020250    0.030354    0.136282
   11.100000    2.208175    2.131032    2.000529    0.025537    0.050888    0.086266
   11.200000    2.227873    2.037709    1.900308   -0.003195   -0.001727    0.020012
   11.300000    2.032130    1.843695    1.850307   -0.020872   -0.064391    0.075507
   11.400000    1.959012    2.007276    1.927338    0.056018    0.039005    0.095675
   11.500000    1.801841    1.831303    1.764633    0.011438    0.016024   -0.035429
   11.600000    1.679519    1.737382    1.638186    0.023362    0.011737    0.024215
   11.700000    1.667032    1.618536    1.598756   -0.006362    0.055598    0.074289
   11.800000    1.591531    1.503448    1.442946   -0.041269   -0.011537   -0.041198
   11.900000    1.387409    1.459038    1.322996   -0.002960    0.019949    0.008902
   12.000000    1.375809    1.359093    1.318070    0.000382   -0.004262   -0.000818
   12.100000    1.273768    1.291682    1.305153    0.009028   -0.053696   -0.001875
   12.500000    1.193320    1.188751    1.123500   -0.036101   -0.009594    0.008924
   13.000000    0.946394    0.923862    1.043281    0.010979   -0.012343    0.018503
   13.500000    0.798457    0.830315    0.802694   -0.026871    0.036816   -0.017611
   14.000000    0.830067    0.803121    0.879206    0.053187   -0.013214   -0.040794
   14.500000    0.630455    0.671623    0.611402    0.022037   -0.003644    0.010338
   15.000000    0.554371    0.593415    0.556935    0.009162    0.005592    0.026000
   15.500000    0.505006    0.501169    0.496165   -0.000091   -0.007249   -0.026794
   16.000000    0.544333    0.497509    0.525104    0.004852    0.014563   -0.049819
   16.500000    0.439820    0.450592    0.451483   -0.000570    0.014325    0.004854
   17.000000    0.421382    0.417410    0.458095   -0.010490    0.003321    0.012747
   17.500000    0.348766    0.357709    0.361761    0.013070    0.000293   -0.001922
   18.000000    0.335629    0.344353    0.329576    0.006232    0.014166   -0.019844
   18.500000    0.296712    0.311586    0.295072   -0.010952   -0.005581    0.005103
   19.000000    0.264040    0.254646    0.255932    0.003576   -0.004498    0.005588
   19.500000    0.249295    0.240939    0.245197   -0.008380   -0.005392   -0.001639
   20.000000    0.205300    0.203083    0.216584    0.003409   -0.005813   -0.002858
   20.500000    0.183568    0.192496    0.181633   -0.004912    0.002882    0.002131
   21.000000    0.173114    0.173588    0.164727    0.003789    0.004060    0.001084
   21.500000    0.167924    0.157033    0.150047    0.002333   -0.006156    0.001384
   22.000000    0.135038    0.128999    0.132433    0.002242   -0.003082    0.002459
   22.500000    0.116500    0.122447    0.115079   -0.003122    0.004507    0.000515
   23.000000    0.112290    0.107227    0.104206   -0.001113   -0.001425   -0.004038
   23.500000    0.096673    0.092020    0.093808    0.000804    0.001192   -0.001046
   24.000000    0.086927    0.085035    0.083833    0.000491    0.000050    0.000530
   24.500000    0.078826    0.075585    0.081849   -0.000341    0.000052    0.002293
```

Every transition under 30 eV was moved up by the 0.475 eV that brings the gap to HSE06's, with its dipole kept, and ε₁ was found again. That takes the mean static permittivity from 6.10 to 5.61, with principal values from 5.41 to 5.93.

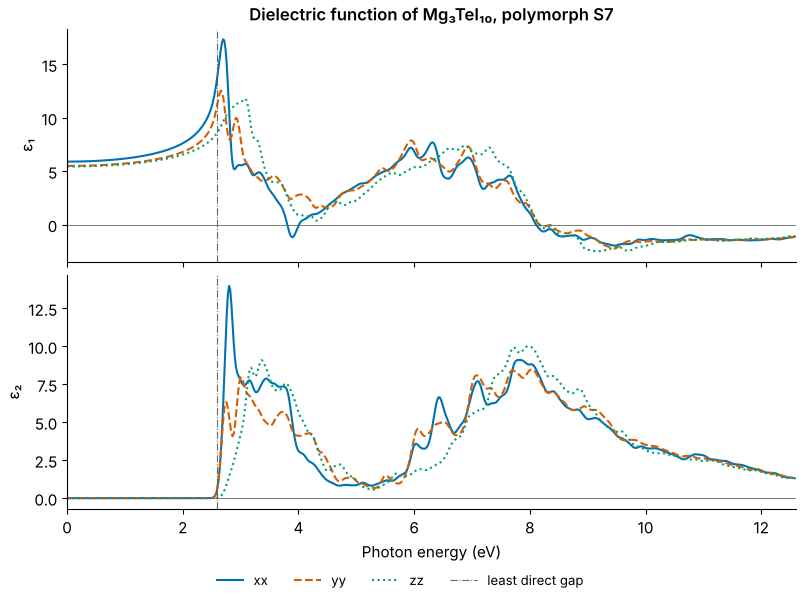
The real (top) and imaginary (bottom) diagonal parts of the dielectric tensor from independent transitions in r²SCAN+rVV10, moved up by 0.47 eV to HSE06's gap, smoothed by 0.05 eV.

The table gives the tensor that results, in the axes above, each value as a mean over 0.02 eV. The complex index is n + ik = √ε, the absorption coefficient is α = 4πk/λ, and the reflectance face on is |(√ε − 1)/(√ε + 1)|². In the table n, k and α are those of the mean of the tensor's diagonal, and R is the mean over its three principal polarisations.

| Energy (eV) | ε₁ xx | ε₁ yy | ε₁ zz | ε₁ xy | ε₁ xz | ε₁ yz | ε₂ xx | ε₂ yy | ε₂ zz | ε₂ xy | ε₂ xz | ε₂ yz | n | k | α (1/µm) | R (%) |
| --- | --- | --- | --- | --- | --- | --- | --- | --- | --- | --- | --- | --- | --- | --- | --- | --- |
| 0.0 | 5.90 | 5.50 | 5.44 | 0.00 | 0.13 | 0.00 | 0.00 | 0.00 | 0.00 | 0.00 | 0.00 | 0.00 | 2.369 | 0.000 | 0.00 | 16.5 |
| 0.5 | 5.96 | 5.55 | 5.49 | 0.00 | 0.14 | 0.00 | 0.00 | 0.00 | 0.00 | 0.00 | 0.00 | 0.00 | 2.381 | 0.000 | 0.00 | 16.7 |
| 1.0 | 6.18 | 5.72 | 5.65 | 0.00 | 0.16 | 0.00 | 0.00 | 0.00 | 0.00 | 0.00 | 0.00 | 0.00 | 2.419 | 0.000 | 0.00 | 17.2 |
| 1.5 | 6.64 | 6.08 | 5.96 | 0.00 | 0.20 | 0.00 | 0.00 | 0.00 | 0.00 | 0.00 | 0.00 | 0.00 | 2.495 | 0.000 | 0.00 | 18.3 |
| 1.6 | 6.78 | 6.18 | 6.05 | 0.00 | 0.21 | 0.00 | 0.00 | 0.00 | 0.00 | 0.00 | 0.00 | 0.00 | 2.517 | 0.000 | 0.00 | 18.6 |
| 1.7 | 6.93 | 6.30 | 6.15 | 0.00 | 0.23 | 0.00 | 0.00 | 0.00 | 0.00 | 0.00 | 0.00 | 0.00 | 2.542 | 0.000 | 0.00 | 18.9 |
| 1.8 | 7.12 | 6.44 | 6.27 | 0.00 | 0.25 | 0.00 | 0.00 | 0.00 | 0.00 | 0.00 | 0.00 | 0.00 | 2.571 | 0.000 | 0.00 | 19.3 |
| 1.9 | 7.34 | 6.60 | 6.40 | 0.00 | 0.28 | 0.00 | 0.00 | 0.00 | 0.00 | 0.00 | 0.00 | 0.00 | 2.604 | 0.000 | 0.00 | 19.8 |
| 2.0 | 7.61 | 6.80 | 6.55 | 0.00 | 0.31 | 0.00 | 0.00 | 0.00 | 0.00 | 0.00 | 0.00 | 0.00 | 2.643 | 0.000 | 0.00 | 20.3 |
| 2.1 | 7.94 | 7.04 | 6.73 | 0.00 | 0.35 | 0.00 | 0.00 | 0.00 | 0.00 | 0.00 | 0.00 | 0.00 | 2.690 | 0.000 | 0.00 | 20.9 |
| 2.2 | 8.35 | 7.34 | 6.95 | 0.00 | 0.40 | 0.00 | 0.00 | 0.00 | 0.00 | 0.00 | 0.00 | 0.00 | 2.747 | 0.000 | 0.00 | 21.7 |
| 2.3 | 8.90 | 7.72 | 7.21 | 0.00 | 0.47 | 0.00 | 0.00 | 0.00 | 0.00 | 0.00 | 0.00 | 0.00 | 2.819 | 0.000 | 0.00 | 22.6 |
| 2.4 | 9.67 | 8.27 | 7.53 | -0.01 | 0.58 | 0.00 | 0.00 | 0.00 | 0.00 | 0.00 | 0.00 | 0.00 | 2.914 | 0.000 | 0.00 | 23.8 |
| 2.5 | 10.89 | 9.12 | 7.96 | -0.02 | 0.75 | 0.00 | 0.00 | 0.00 | 0.00 | 0.00 | 0.00 | 0.00 | 3.053 | 0.000 | 0.00 | 25.5 |
| 2.6 | 13.53 | 11.02 | 8.58 | -0.12 | 1.13 | -0.01 | 0.03 | 0.02 | 0.00 | -0.01 | 0.00 | 0.00 | 3.323 | 0.003 | 0.07 | 28.5 |
| 2.7 | 18.98 | 14.15 | 9.67 | 0.26 | 2.08 | 0.04 | 5.52 | 7.12 | 0.20 | -0.67 | 0.63 | -0.07 | 3.818 | 0.561 | 15.35 | 34.5 |
| 2.8 | 11.71 | 6.52 | 10.59 | 0.02 | 0.93 | -0.13 | 18.97 | 5.95 | 1.32 | 1.38 | 2.81 | 0.31 | 3.362 | 1.301 | 36.92 | 34.5 |
| 2.9 | 5.29 | 10.53 | 11.12 | -0.39 | -0.81 | 0.01 | 7.66 | 3.56 | 2.44 | -0.08 | 1.61 | -0.11 | 3.086 | 0.738 | 21.69 | 30.4 |
| 3.0 | 4.98 | 7.67 | 11.19 | -0.13 | -0.54 | -0.36 | 7.54 | 9.79 | 4.35 | 0.27 | 1.00 | -0.12 | 3.057 | 1.182 | 35.95 | 32.8 |
| 3.1 | 5.98 | 5.94 | 12.93 | -0.13 | -0.05 | 0.06 | 6.85 | 6.63 | 6.48 | -0.31 | 1.07 | -0.27 | 3.075 | 1.082 | 33.99 | 31.2 |
| 3.2 | 4.02 | 4.49 | 6.81 | 0.14 | -1.19 | 0.38 | 7.43 | 6.93 | 9.43 | -0.10 | 1.33 | -0.26 | 2.696 | 1.471 | 47.71 | 31.9 |
| 3.3 | 5.12 | 4.42 | 8.64 | -0.27 | -0.93 | -0.26 | 6.95 | 5.97 | 8.70 | 0.51 | 2.02 | 0.17 | 2.781 | 1.295 | 43.31 | 30.3 |
| 3.4 | 4.44 | 4.05 | 5.12 | 0.41 | -1.57 | -0.58 | 7.52 | 4.66 | 8.07 | -0.73 | 1.01 | -0.32 | 2.517 | 1.341 | 46.23 | 29.0 |
| 3.5 | 2.78 | 3.77 | 3.80 | -0.40 | -1.64 | 1.00 | 7.50 | 4.73 | 8.10 | 0.79 | -0.87 | -0.19 | 2.352 | 1.442 | 51.14 | 29.5 |
| 3.6 | 2.12 | 4.48 | 4.29 | -0.68 | -0.48 | 0.33 | 7.78 | 5.98 | 7.24 | -1.11 | -0.62 | 1.07 | 2.400 | 1.459 | 53.22 | 29.9 |
| 3.7 | 2.23 | 4.13 | 4.19 | 0.77 | -0.52 | -0.24 | 7.79 | 6.24 | 7.49 | 0.61 | 1.20 | -0.18 | 2.398 | 1.495 | 56.08 | 30.5 |
| 3.8 | 0.65 | 3.26 | 2.55 | 0.25 | -2.56 | 0.19 | 8.37 | 6.03 | 8.90 | -1.01 | 1.39 | -0.06 | 2.260 | 1.719 | 66.19 | 33.9 |
| 3.9 | -1.57 | 2.42 | 1.63 | 0.15 | -1.26 | -0.35 | 4.81 | 3.94 | 7.34 | 0.22 | -1.15 | -0.56 | 1.769 | 1.516 | 59.94 | 31.8 |
| 4.0 | 0.16 | 2.81 | 0.89 | -0.42 | -0.97 | 0.33 | 2.86 | 3.99 | 5.44 | 0.12 | -0.38 | 0.00 | 1.670 | 1.226 | 49.70 | 24.6 |
| 4.1 | 0.43 | 3.01 | 0.96 | 0.22 | -0.49 | -0.10 | 3.07 | 4.30 | 5.25 | -0.30 | -0.82 | -0.12 | 1.721 | 1.223 | 50.81 | 23.7 |
| 4.2 | 0.93 | 2.61 | 1.41 | 0.10 | -1.30 | -0.15 | 2.40 | 4.50 | 3.86 | 0.16 | -0.67 | -0.01 | 1.674 | 1.072 | 45.62 | 21.3 |
| 4.3 | 0.93 | 1.13 | -0.01 | -0.21 | -0.10 | 0.22 | 2.19 | 3.50 | 3.52 | -0.13 | -1.39 | 0.09 | 1.383 | 1.110 | 48.36 | 19.3 |
| 4.4 | 1.23 | 2.10 | 0.46 | -0.05 | 0.31 | 0.00 | 1.62 | 3.54 | 2.89 | -0.30 | -1.05 | -0.07 | 1.455 | 0.923 | 41.15 | 15.5 |
| 4.5 | 1.82 | 1.73 | 1.63 | 0.13 | 0.23 | 0.05 | 1.07 | 2.31 | 1.66 | 0.02 | -0.33 | 0.03 | 1.439 | 0.585 | 26.67 | 8.8 |
| 4.6 | 2.26 | 1.62 | 2.24 | 0.09 | 0.09 | 0.11 | 1.06 | 1.64 | 2.11 | 0.08 | -0.23 | 0.21 | 1.523 | 0.527 | 24.58 | 8.6 |
| 4.7 | 2.68 | 2.57 | 2.16 | -0.10 | -0.07 | -0.20 | 0.67 | 0.86 | 2.14 | 0.04 | -0.39 | -0.03 | 1.617 | 0.378 | 18.02 | 8.1 |
| 4.8 | 3.04 | 3.22 | 1.69 | -0.04 | 0.00 | 0.05 | 0.87 | 1.33 | 1.73 | -0.01 | -0.30 | -0.32 | 1.674 | 0.391 | 19.05 | 9.0 |
| 4.9 | 3.24 | 3.30 | 2.28 | 0.09 | 0.34 | 0.20 | 0.73 | 1.06 | 1.22 | -0.07 | -0.22 | 0.12 | 1.739 | 0.289 | 14.36 | 8.6 |
| 5.0 | 3.59 | 3.01 | 2.13 | -0.03 | -0.23 | 0.01 | 0.75 | 0.87 | 0.91 | 0.03 | -0.19 | 0.03 | 1.723 | 0.245 | 12.43 | 7.8 |
| 5.1 | 3.95 | 3.67 | 2.75 | -0.05 | 0.04 | -0.02 | 1.17 | 1.05 | 0.71 | 0.13 | -0.41 | -0.05 | 1.877 | 0.260 | 13.44 | 10.0 |
| 5.2 | 3.97 | 3.96 | 3.11 | 0.00 | 0.15 | 0.04 | 0.79 | 0.67 | 0.63 | -0.05 | -0.08 | -0.01 | 1.927 | 0.180 | 9.51 | 10.3 |
| 5.3 | 4.45 | 4.36 | 3.72 | 0.06 | 0.01 | 0.00 | 0.73 | 0.63 | 0.52 | -0.07 | -0.08 | 0.02 | 2.049 | 0.153 | 8.20 | 12.0 |
| 5.4 | 4.81 | 5.18 | 4.19 | 0.03 | -0.07 | 0.02 | 0.93 | 0.69 | 0.67 | 0.05 | -0.22 | -0.01 | 2.181 | 0.175 | 9.57 | 14.0 |
| 5.5 | 5.08 | 5.12 | 4.56 | -0.11 | 0.11 | -0.06 | 1.11 | 1.81 | 0.97 | 0.02 | -0.18 | -0.06 | 2.238 | 0.290 | 16.15 | 15.3 |
| 5.6 | 5.18 | 5.05 | 4.93 | -0.01 | -0.07 | 0.06 | 1.05 | 1.18 | 1.15 | -0.07 | -0.10 | -0.09 | 2.261 | 0.249 | 14.13 | 15.5 |
| 5.7 | 5.91 | 5.67 | 4.60 | 0.05 | 0.11 | 0.07 | 1.35 | 0.94 | 1.83 | -0.11 | -0.35 | 0.07 | 2.340 | 0.294 | 16.96 | 16.9 |
| 5.8 | 6.14 | 6.66 | 4.81 | 0.09 | 0.35 | 0.01 | 1.57 | 1.01 | 1.25 | 0.08 | 0.01 | 0.01 | 2.437 | 0.261 | 15.37 | 17.9 |
| 5.9 | 7.10 | 7.64 | 5.01 | 0.05 | -0.01 | -0.01 | 1.69 | 2.01 | 1.40 | -0.02 | 0.04 | 0.09 | 2.586 | 0.329 | 19.65 | 20.0 |
| 6.0 | 6.97 | 7.91 | 5.45 | 0.32 | 0.06 | -0.02 | 3.92 | 4.10 | 1.69 | -0.03 | 0.09 | 0.20 | 2.673 | 0.605 | 36.82 | 22.6 |
| 6.1 | 6.18 | 5.61 | 5.36 | 0.23 | -0.01 | -0.25 | 3.19 | 4.54 | 1.95 | 0.53 | -0.11 | -0.16 | 2.478 | 0.651 | 40.24 | 20.9 |
| 6.2 | 6.58 | 6.25 | 5.50 | -0.38 | 0.14 | 0.02 | 3.07 | 3.97 | 1.75 | 0.32 | 0.08 | -0.03 | 2.539 | 0.578 | 36.30 | 21.1 |
| 6.3 | 8.00 | 6.31 | 6.00 | -0.27 | 0.04 | -0.13 | 3.95 | 4.43 | 2.13 | -0.16 | 0.17 | -0.17 | 2.682 | 0.653 | 41.69 | 23.3 |
| 6.4 | 6.99 | 5.66 | 6.31 | -0.02 | -0.42 | 0.11 | 6.91 | 5.01 | 2.19 | 0.19 | 0.21 | -0.25 | 2.664 | 0.883 | 57.25 | 25.2 |
| 6.5 | 3.91 | 5.45 | 6.73 | -0.69 | -0.39 | 0.19 | 5.65 | 5.34 | 2.43 | -0.35 | -0.05 | -0.11 | 2.485 | 0.900 | 59.28 | 24.3 |
| 6.6 | 3.89 | 4.77 | 7.22 | 0.27 | -0.10 | 0.27 | 5.30 | 4.77 | 2.96 | -0.45 | -0.53 | -0.02 | 2.463 | 0.881 | 58.97 | 23.8 |
| 6.7 | 5.32 | 5.30 | 6.97 | -0.30 | 0.01 | 0.28 | 4.00 | 3.74 | 3.65 | 0.15 | -0.29 | 0.24 | 2.535 | 0.749 | 50.88 | 22.4 |
| 6.8 | 5.60 | 5.93 | 6.95 | -0.01 | 0.17 | -0.14 | 5.05 | 4.26 | 4.01 | -0.56 | -0.16 | 0.05 | 2.622 | 0.847 | 58.36 | 24.3 |
| 6.9 | 6.28 | 7.47 | 7.65 | 0.17 | -0.02 | 0.22 | 5.24 | 5.22 | 4.95 | -0.32 | -0.21 | -0.03 | 2.822 | 0.910 | 63.67 | 26.9 |
| 7.0 | 5.93 | 7.17 | 6.80 | 0.53 | -0.12 | -0.16 | 7.03 | 7.63 | 5.24 | -0.06 | -0.42 | 0.28 | 2.830 | 1.172 | 83.18 | 29.5 |
| 7.1 | 4.81 | 5.05 | 6.80 | 0.39 | 0.39 | -0.30 | 8.22 | 8.08 | 5.70 | 0.68 | -0.56 | -0.34 | 2.716 | 1.350 | 97.14 | 30.8 |
| 7.2 | 2.96 | 3.56 | 6.38 | -0.18 | 0.61 | -0.14 | 6.44 | 7.42 | 5.85 | 0.31 | -0.19 | 0.11 | 2.465 | 1.332 | 97.22 | 29.2 |
| 7.3 | 4.20 | 4.12 | 7.63 | -0.44 | 0.53 | 0.20 | 6.11 | 7.40 | 6.82 | 0.14 | 0.08 | -0.24 | 2.639 | 1.284 | 95.01 | 29.5 |
| 7.4 | 3.88 | 3.06 | 6.00 | -0.42 | -0.04 | 0.04 | 6.09 | 6.84 | 8.09 | 0.10 | -0.08 | 0.07 | 2.504 | 1.399 | 104.93 | 29.8 |
| 7.5 | 4.16 | 3.96 | 5.71 | -0.06 | 0.64 | -0.38 | 7.05 | 6.62 | 8.18 | -0.44 | -0.20 | 0.10 | 2.572 | 1.416 | 107.62 | 30.3 |
| 7.6 | 4.42 | 4.54 | 5.54 | 0.06 | 0.26 | 0.01 | 6.91 | 7.35 | 8.70 | 0.23 | 0.27 | -0.42 | 2.635 | 1.452 | 111.84 | 31.1 |
| 7.7 | 5.03 | 2.76 | 4.72 | 0.09 | 0.49 | -0.29 | 8.83 | 8.39 | 10.18 | -0.30 | -0.01 | 0.01 | 2.666 | 1.714 | 133.74 | 35.0 |
| 7.8 | 2.94 | 2.19 | 3.27 | -0.20 | 0.70 | -0.03 | 8.90 | 8.22 | 9.30 | -0.02 | 0.26 | -0.34 | 2.454 | 1.795 | 141.87 | 35.3 |
| 7.9 | 1.82 | 2.22 | 3.15 | -0.01 | -0.04 | 0.16 | 9.08 | 7.42 | 10.01 | -0.30 | 1.08 | -0.03 | 2.403 | 1.839 | 147.24 | 35.6 |
| 8.0 | 1.33 | 1.54 | 1.73 | 0.36 | -0.25 | 0.09 | 8.76 | 8.63 | 10.13 | -0.26 | 0.24 | 0.34 | 2.327 | 1.970 | 159.77 | 37.7 |
| 8.1 | -0.20 | 0.35 | 0.16 | 0.41 | -0.58 | -0.07 | 8.41 | 8.54 | 9.80 | 0.05 | 0.23 | 0.20 | 2.124 | 2.099 | 172.34 | 40.0 |
| 8.2 | -0.64 | 0.02 | -0.21 | 0.02 | -0.57 | -0.11 | 7.86 | 7.56 | 8.86 | 0.73 | -0.28 | -0.32 | 1.978 | 2.046 | 170.06 | 39.4 |
| 8.3 | -0.40 | 0.04 | -0.40 | 0.01 | 0.00 | 0.11 | 6.93 | 7.01 | 7.97 | 0.20 | -0.17 | -0.24 | 1.878 | 1.944 | 163.55 | 37.7 |
| 8.4 | -0.42 | -0.09 | -0.43 | -0.04 | 0.04 | 0.04 | 7.42 | 7.40 | 8.58 | 0.17 | -0.24 | -0.04 | 1.936 | 2.015 | 171.56 | 38.9 |
| 8.5 | -1.00 | -0.54 | -0.74 | 0.00 | 0.08 | -0.18 | 6.46 | 6.60 | 7.56 | -0.03 | 0.04 | 0.16 | 1.755 | 1.959 | 168.76 | 38.6 |
| 8.6 | -1.22 | -0.76 | -1.15 | -0.14 | -0.12 | -0.12 | 5.96 | 6.29 | 6.91 | -0.01 | 0.32 | -0.26 | 1.648 | 1.938 | 168.95 | 38.8 |
| 8.7 | -1.05 | -0.74 | -1.16 | 0.00 | -0.38 | -0.01 | 5.97 | 5.71 | 6.97 | 0.09 | -0.27 | -0.25 | 1.630 | 1.908 | 168.26 | 38.2 |
| 8.8 | -0.79 | -0.46 | -0.65 | 0.16 | -0.21 | 0.07 | 5.73 | 5.93 | 6.94 | -0.07 | -0.27 | -0.31 | 1.673 | 1.852 | 165.22 | 36.7 |
| 8.9 | -1.42 | -0.18 | -1.89 | -0.21 | 0.03 | 0.54 | 5.46 | 5.92 | 7.42 | -0.04 | -0.19 | 0.37 | 1.615 | 1.942 | 175.14 | 39.1 |
| 9.0 | -1.28 | -1.10 | -2.53 | 0.24 | 0.24 | -0.21 | 4.92 | 5.78 | 6.06 | -0.02 | -0.33 | 0.13 | 1.447 | 1.931 | 176.15 | 40.3 |
| 9.1 | -1.31 | -1.03 | -2.41 | -0.06 | 0.45 | -0.07 | 5.07 | 5.52 | 5.73 | 0.06 | -0.01 | 0.14 | 1.428 | 1.904 | 175.59 | 40.0 |
| 9.2 | -1.68 | -1.68 | -2.44 | -0.33 | 0.18 | -0.11 | 5.24 | 5.76 | 5.22 | 0.01 | 0.34 | -0.26 | 1.379 | 1.958 | 182.60 | 42.1 |
| 9.3 | -1.80 | -1.99 | -2.40 | 0.09 | -0.10 | 0.12 | 4.89 | 5.26 | 5.05 | -0.20 | 0.31 | 0.21 | 1.306 | 1.941 | 182.92 | 42.5 |
| 9.4 | -1.93 | -2.31 | -2.24 | 0.28 | -0.27 | -0.07 | 4.62 | 5.04 | 4.61 | -0.09 | 0.06 | 0.08 | 1.238 | 1.922 | 183.07 | 43.0 |
| 9.5 | -2.04 | -2.25 | -2.03 | 0.14 | -0.10 | -0.11 | 4.00 | 4.22 | 4.18 | 0.04 | 0.04 | -0.04 | 1.125 | 1.837 | 176.85 | 43.0 |
| 9.6 | -1.80 | -1.75 | -2.33 | 0.16 | -0.21 | 0.02 | 4.04 | 3.92 | 4.62 | 0.27 | 0.18 | -0.11 | 1.155 | 1.816 | 176.65 | 41.8 |
| 9.7 | -1.74 | -1.47 | -2.41 | -0.23 | -0.15 | 0.26 | 3.75 | 3.84 | 4.02 | 0.18 | -0.22 | -0.06 | 1.101 | 1.757 | 172.71 | 41.2 |
| 9.8 | -1.68 | -1.54 | -2.24 | -0.12 | -0.06 | -0.11 | 3.21 | 3.78 | 3.45 | 0.08 | 0.06 | 0.11 | 1.027 | 1.695 | 168.34 | 41.2 |
| 9.9 | -1.30 | -1.73 | -2.06 | -0.10 | -0.08 | 0.02 | 3.53 | 3.66 | 3.40 | -0.21 | 0.01 | -0.13 | 1.054 | 1.675 | 168.10 | 40.1 |
| 10.0 | -1.51 | -1.60 | -2.07 | -0.02 | -0.21 | 0.14 | 3.25 | 3.47 | 3.15 | -0.06 | -0.09 | 0.00 | 0.997 | 1.649 | 167.14 | 40.6 |
| 10.1 | -1.32 | -1.57 | -1.84 | 0.04 | -0.05 | 0.07 | 3.26 | 3.42 | 3.04 | -0.04 | -0.17 | 0.11 | 1.006 | 1.610 | 164.83 | 39.3 |
| 10.2 | -1.45 | -1.66 | -1.64 | 0.10 | 0.00 | -0.07 | 3.27 | 3.44 | 2.88 | 0.04 | -0.14 | 0.03 | 0.996 | 1.605 | 165.88 | 39.4 |
| 10.3 | -1.48 | -1.58 | -1.66 | -0.02 | 0.04 | 0.02 | 3.10 | 3.20 | 3.00 | 0.07 | -0.20 | 0.14 | 0.976 | 1.589 | 165.89 | 39.3 |
| 10.4 | -1.42 | -1.67 | -1.62 | -0.11 | 0.15 | -0.11 | 2.95 | 3.03 | 2.86 | 0.04 | -0.10 | 0.02 | 0.940 | 1.567 | 165.18 | 39.5 |
| 10.5 | -1.44 | -1.61 | -1.60 | -0.07 | 0.06 | -0.10 | 2.86 | 3.05 | 2.83 | -0.04 | 0.02 | -0.11 | 0.935 | 1.557 | 165.72 | 39.4 |
| 10.6 | -1.40 | -1.48 | -1.54 | 0.00 | -0.04 | 0.10 | 2.63 | 2.73 | 2.65 | -0.05 | 0.03 | -0.01 | 0.889 | 1.504 | 161.60 | 39.0 |
| 10.7 | -1.01 | -1.31 | -1.50 | 0.01 | -0.04 | -0.02 | 2.57 | 2.79 | 2.56 | -0.06 | -0.17 | 0.10 | 0.909 | 1.450 | 157.31 | 36.8 |
| 10.8 | -0.94 | -1.42 | -1.33 | 0.04 | 0.05 | -0.05 | 2.83 | 2.75 | 2.53 | 0.00 | -0.13 | 0.03 | 0.932 | 1.449 | 158.65 | 36.2 |
| 10.9 | -1.20 | -1.41 | -1.43 | 0.11 | 0.11 | -0.12 | 2.93 | 2.59 | 2.54 | 0.01 | -0.14 | -0.08 | 0.910 | 1.475 | 162.95 | 37.6 |
| 11.0 | -1.30 | -1.40 | -1.31 | -0.03 | 0.17 | -0.07 | 2.90 | 2.66 | 2.44 | 0.13 | -0.15 | -0.11 | 0.907 | 1.469 | 163.73 | 37.4 |
| 11.1 | -1.42 | -1.39 | -1.30 | -0.05 | 0.25 | 0.09 | 2.54 | 2.55 | 2.46 | -0.06 | 0.07 | -0.07 | 0.865 | 1.455 | 163.75 | 38.2 |
| 11.2 | -1.33 | -1.39 | -1.45 | -0.03 | 0.13 | 0.00 | 2.58 | 2.48 | 2.48 | -0.04 | 0.10 | 0.01 | 0.861 | 1.460 | 165.69 | 38.5 |
| 11.3 | -1.41 | -1.49 | -1.60 | 0.00 | 0.04 | -0.01 | 2.43 | 2.36 | 2.31 | 0.01 | 0.12 | -0.06 | 0.807 | 1.467 | 167.97 | 40.5 |
| 11.4 | -1.40 | -1.48 | -1.45 | 0.02 | 0.10 | 0.09 | 2.50 | 2.37 | 2.12 | -0.03 | 0.02 | 0.01 | 0.806 | 1.447 | 167.16 | 39.9 |
| 11.5 | -1.41 | -1.41 | -1.44 | 0.04 | 0.04 | 0.06 | 2.23 | 2.18 | 2.05 | 0.00 | 0.14 | 0.05 | 0.762 | 1.414 | 164.86 | 40.4 |
| 11.6 | -1.40 | -1.47 | -1.41 | 0.01 | -0.02 | 0.01 | 2.20 | 2.11 | 2.00 | 0.03 | 0.07 | 0.08 | 0.747 | 1.408 | 165.53 | 40.7 |
| 11.7 | -1.50 | -1.44 | -1.41 | 0.02 | 0.01 | -0.05 | 2.18 | 2.01 | 1.87 | 0.00 | 0.03 | -0.03 | 0.720 | 1.404 | 166.46 | 41.6 |
| 11.8 | -1.46 | -1.37 | -1.32 | 0.02 | -0.04 | 0.04 | 2.00 | 1.80 | 1.81 | -0.01 | 0.04 | -0.03 | 0.687 | 1.361 | 162.81 | 41.5 |
| 11.9 | -1.44 | -1.28 | -1.34 | 0.01 | -0.08 | -0.01 | 1.92 | 2.00 | 1.87 | 0.06 | 0.01 | 0.01 | 0.708 | 1.363 | 164.35 | 40.7 |
| 12.0 | -1.45 | -1.42 | -1.37 | -0.02 | 0.03 | 0.04 | 1.76 | 1.81 | 1.74 | 0.01 | -0.03 | 0.04 | 0.652 | 1.356 | 164.96 | 42.9 |
| 12.1 | -1.35 | -1.39 | -1.33 | -0.03 | 0.05 | 0.02 | 1.66 | 1.66 | 1.57 | 0.01 | 0.06 | 0.01 | 0.618 | 1.319 | 161.70 | 43.3 |
| 12.2 | -1.32 | -1.33 | -1.29 | -0.04 | -0.06 | -0.03 | 1.70 | 1.63 | 1.60 | -0.03 | 0.05 | 0.05 | 0.628 | 1.306 | 161.54 | 42.3 |
| 12.3 | -1.40 | -1.28 | -1.27 | 0.03 | 0.00 | -0.01 | 1.60 | 1.57 | 1.50 | -0.03 | -0.06 | -0.01 | 0.601 | 1.294 | 161.34 | 43.3 |
| 12.4 | -1.28 | -1.26 | -1.18 | 0.03 | 0.03 | -0.02 | 1.39 | 1.46 | 1.32 | 0.02 | 0.02 | 0.03 | 0.557 | 1.245 | 156.52 | 44.0 |
| 12.5 | -1.21 | -1.20 | -1.07 | 0.00 | 0.02 | -0.04 | 1.36 | 1.36 | 1.35 | -0.01 | -0.01 | -0.02 | 0.560 | 1.214 | 153.82 | 42.6 |
| 13.0 | -1.08 | -0.93 | -0.86 | 0.04 | -0.02 | 0.00 | 1.15 | 1.23 | 1.14 | -0.01 | -0.02 | -0.03 | 0.528 | 1.111 | 146.38 | 40.8 |
| 13.5 | -0.85 | -0.84 | -0.85 | 0.00 | -0.01 | -0.01 | 0.93 | 0.94 | 1.04 | 0.02 | 0.00 | -0.01 | 0.469 | 1.031 | 141.10 | 41.8 |
| 14.0 | -0.56 | -0.65 | -0.64 | 0.02 | 0.03 | -0.01 | 0.81 | 0.85 | 0.83 | -0.03 | -0.02 | 0.03 | 0.457 | 0.908 | 128.85 | 38.0 |
| 14.5 | -0.51 | -0.47 | -0.57 | -0.03 | -0.01 | 0.00 | 0.86 | 0.84 | 0.90 | 0.03 | -0.01 | -0.03 | 0.496 | 0.874 | 128.38 | 33.9 |
| 15.0 | -0.48 | -0.55 | -0.50 | 0.01 | 0.04 | 0.01 | 0.65 | 0.67 | 0.61 | 0.01 | 0.02 | 0.01 | 0.393 | 0.815 | 123.94 | 39.7 |
| 15.5 | -0.31 | -0.31 | -0.31 | 0.00 | -0.02 | 0.01 | 0.55 | 0.60 | 0.56 | 0.01 | 0.01 | 0.02 | 0.411 | 0.690 | 108.38 | 33.4 |
| 16.0 | -0.17 | -0.19 | -0.21 | 0.00 | 0.01 | -0.01 | 0.49 | 0.51 | 0.48 | 0.01 | -0.02 | -0.01 | 0.411 | 0.600 | 97.36 | 30.1 |
| 16.5 | -0.20 | -0.25 | -0.11 | 0.01 | 0.00 | -0.03 | 0.53 | 0.47 | 0.51 | 0.01 | -0.04 | -0.01 | 0.417 | 0.602 | 100.72 | 29.8 |
| 17.0 | -0.12 | -0.11 | -0.09 | -0.01 | 0.01 | 0.00 | 0.45 | 0.45 | 0.46 | -0.01 | 0.00 | 0.01 | 0.423 | 0.535 | 92.24 | 26.9 |
| 17.5 | -0.07 | -0.11 | -0.06 | 0.00 | -0.01 | -0.01 | 0.40 | 0.38 | 0.45 | -0.01 | 0.01 | 0.00 | 0.413 | 0.498 | 88.31 | 26.5 |
| 18.0 | -0.01 | 0.01 | 0.02 | 0.00 | -0.02 | -0.01 | 0.34 | 0.35 | 0.37 | 0.01 | -0.01 | 0.00 | 0.424 | 0.418 | 76.24 | 23.0 |
| 18.5 | 0.05 | 0.04 | 0.03 | 0.00 | 0.01 | 0.00 | 0.34 | 0.34 | 0.33 | 0.01 | -0.02 | 0.01 | 0.434 | 0.388 | 72.84 | 21.4 |
| 19.0 | 0.07 | 0.08 | 0.08 | 0.01 | 0.01 | -0.01 | 0.29 | 0.31 | 0.30 | 0.00 | 0.00 | -0.01 | 0.441 | 0.338 | 65.18 | 19.5 |
| 19.5 | 0.13 | 0.13 | 0.13 | 0.00 | 0.00 | 0.01 | 0.26 | 0.25 | 0.25 | 0.00 | 0.01 | 0.00 | 0.455 | 0.277 | 54.75 | 17.1 |
| 20.0 | 0.16 | 0.17 | 0.17 | 0.00 | -0.01 | 0.00 | 0.24 | 0.24 | 0.25 | -0.01 | 0.00 | -0.01 | 0.482 | 0.252 | 51.12 | 14.7 |
| 20.5 | 0.21 | 0.23 | 0.21 | -0.01 | 0.00 | 0.00 | 0.20 | 0.21 | 0.22 | 0.00 | 0.00 | -0.01 | 0.509 | 0.207 | 43.11 | 12.2 |
| 21.0 | 0.25 | 0.26 | 0.24 | 0.00 | 0.00 | 0.01 | 0.18 | 0.20 | 0.18 | 0.00 | 0.00 | 0.00 | 0.527 | 0.175 | 37.35 | 10.8 |
| 21.5 | 0.29 | 0.28 | 0.28 | 0.00 | 0.00 | -0.01 | 0.17 | 0.17 | 0.16 | 0.00 | 0.00 | 0.00 | 0.555 | 0.151 | 33.00 | 9.1 |
| 22.0 | 0.31 | 0.31 | 0.32 | 0.00 | 0.00 | 0.00 | 0.17 | 0.16 | 0.15 | 0.00 | 0.00 | -0.01 | 0.574 | 0.137 | 30.54 | 8.0 |
| 22.5 | 0.34 | 0.35 | 0.34 | 0.00 | 0.00 | 0.00 | 0.13 | 0.13 | 0.13 | 0.00 | 0.00 | 0.00 | 0.593 | 0.110 | 25.08 | 7.0 |
| 23.0 | 0.38 | 0.38 | 0.38 | 0.00 | 0.00 | 0.00 | 0.12 | 0.12 | 0.12 | 0.00 | 0.00 | 0.00 | 0.621 | 0.094 | 21.96 | 5.8 |
| 23.5 | 0.40 | 0.41 | 0.41 | 0.00 | 0.00 | 0.00 | 0.11 | 0.11 | 0.10 | 0.00 | 0.00 | 0.00 | 0.642 | 0.082 | 19.63 | 5.0 |
| 24.0 | 0.43 | 0.43 | 0.43 | 0.00 | 0.00 | 0.00 | 0.10 | 0.09 | 0.09 | 0.00 | 0.00 | 0.00 | 0.659 | 0.072 | 17.53 | 4.4 |
| 24.5 | 0.45 | 0.45 | 0.46 | 0.00 | 0.00 | 0.00 | 0.09 | 0.08 | 0.08 | 0.00 | 0.00 | 0.00 | 0.677 | 0.062 | 15.48 | 3.8 |
| 25.0 | 0.47 | 0.48 | 0.48 | 0.00 | 0.00 | 0.00 | 0.08 | 0.07 | 0.08 | 0.00 | 0.00 | 0.00 | 0.691 | 0.055 | 13.93 | 3.4 |

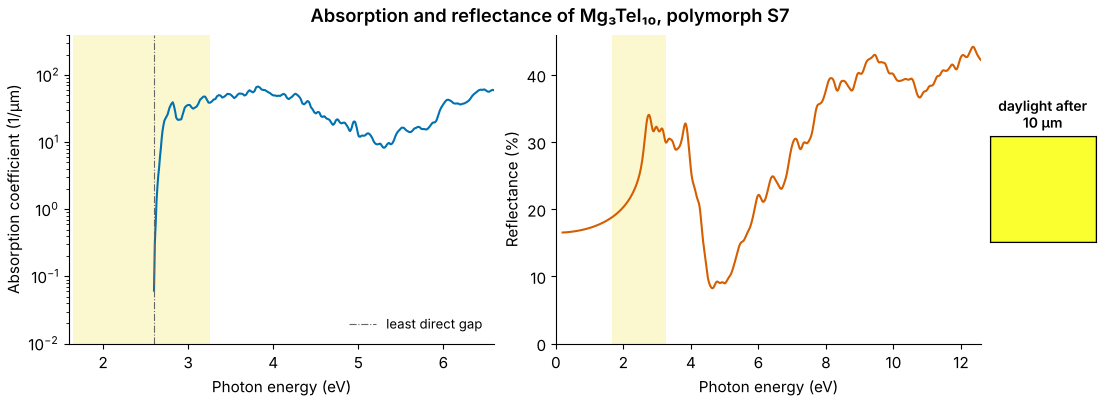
The absorption coefficient of the mean permittivity (left), and the reflectance face on as a mean over polarisations, smoothed by 0.05 eV (middle), moved up by 0.47 eV to HSE06's gap. Yellow marks the visible range. The square is the colour of daylight after 10 µm of the crystal, with no loss to reflection.

Daylight that has passed 10 µm of the crystal has the CIELAB coordinates L* 99, a* -27, b* 90, which is yellow. With no shift it has L* 59, a* 79, b* 101, which is orange. Daylight and the eye are the CIE's standards, D65 and the observer of 1931.

These are the most prominent peaks of the mean ε₂ between bands below 13 eV, after smoothing by 0.1 eV. The shares are those of the transitions within 0.25 eV of each, by the shells on which they start and end.

| Energy (eV) | ε₂ | Largest shares |
| --- | --- | --- |
| 3.22 | 7.26 | I p → I p 47% and I p → Te p 41% |
| 7.94 | 8.97 | I p → I d 39%, I p → I p 22% and I p → Mg p 12% |

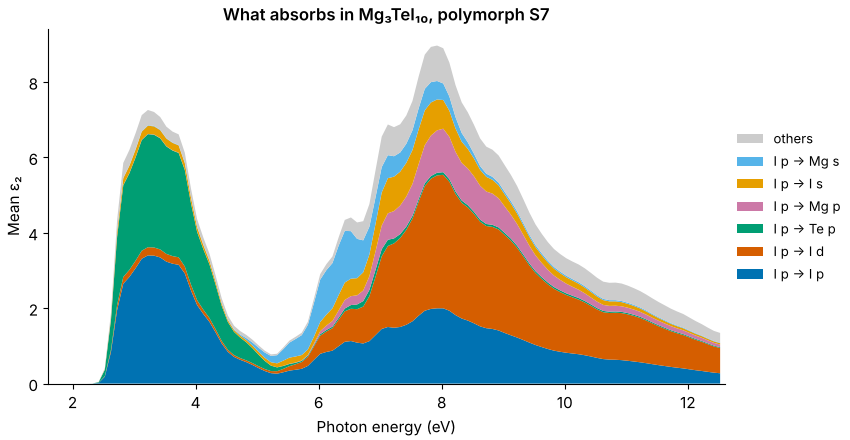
The mean ε₂, moved up by 0.47 eV to HSE06's gap, smoothed by 0.1 eV and split by the shells on which its transitions start and end. The shares are those at the coarser mesh's points, by the states' weights in the atoms' spheres.

#### Energy loss and films

A fast electron loses energy in proportion to −Im(1/ε), which peaks at a plasmon, where ε₁ passes through zero. A peak at which ε₁ stays far from zero comes from transitions between bands, and the main plasmon can lie above the range shown. Local fields, which are left out, move such peaks, and transitions above 30 eV count here only by their static part.

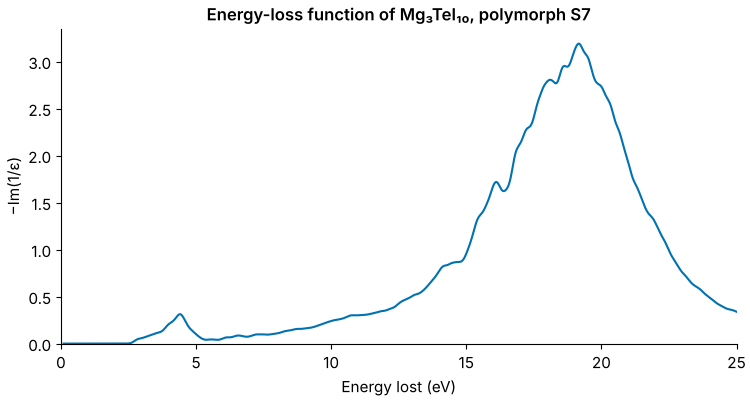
The loss function of the mean permittivity, as fast electrons would see it at small angles, moved up by 0.47 eV to HSE06's gap, smoothed by 0.1 eV.

| Peak (eV) | −Im(1/ε) | ε₁ there | ε₂ there |
| --- | --- | --- | --- |
| 19.16 | 3.19 | 0.09 | 0.28 |

A free-standing film of thickness d passes the share |(1 − r²) e^(iδ) / (1 − r² e^(2iδ))|² of the light, with r = (√ε − 1)/(√ε + 1) and δ = 2π √ε d/λ. The table gives it in %, for the mean permittivity.

| Wavelength (nm) | 50 nm | 200 nm | 1000 nm |
| --- | --- | --- | --- |
| 193 | 3.1 | 0.0 | 0.0 |
| 248 | 46.7 | 7.1 | 0.0 |
| 355 | 5.2 | 0.0 | 0.0 |
| 405 | 11.9 | 0.1 | 0.0 |
| 486 | 38.4 | 35.4 | 99.8 |
| 589 | 43.1 | 73.8 | 79.8 |
| 656 | 47.6 | 46.7 | 94.2 |
| 1064 | 69.1 | 93.6 | 51.1 |
| 1550 | 82.3 | 54.0 | 91.9 |
| 2500 | 92.3 | 54.6 | 92.2 |

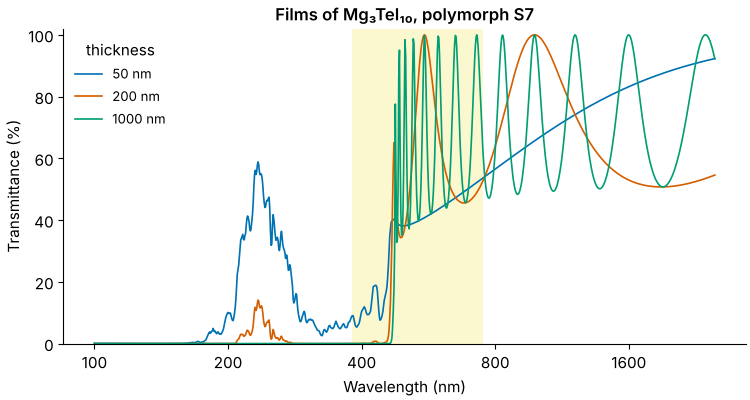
The transmittance of free-standing films of fine grains, with their interference fringes, moved up by 0.47 eV to HSE06's gap. Yellow marks the visible range.

#### Refractive index

Under the gap the principal indices are the roots of the tensor's eigenvalues, and the birefringence is the greatest less the least. The lattice's part, which lowers the index in the infrared, is left out.

| Wavelength (nm) | Least | Middle | Greatest | Mean | Birefringence |
| --- | --- | --- | --- | --- | --- |
| 589 | 2.579 | 2.655 | 2.837 | 2.690 | 0.258 |
| 656 | 2.512 | 2.566 | 2.719 | 2.599 | 0.207 |
| 1064 | 2.384 | 2.411 | 2.519 | 2.438 | 0.135 |
| 1550 | 2.352 | 2.374 | 2.472 | 2.399 | 0.121 |
| 2500 | 2.335 | 2.355 | 2.449 | 2.380 | 0.114 |
| 5000 | 2.328 | 2.347 | 2.439 | 2.371 | 0.111 |

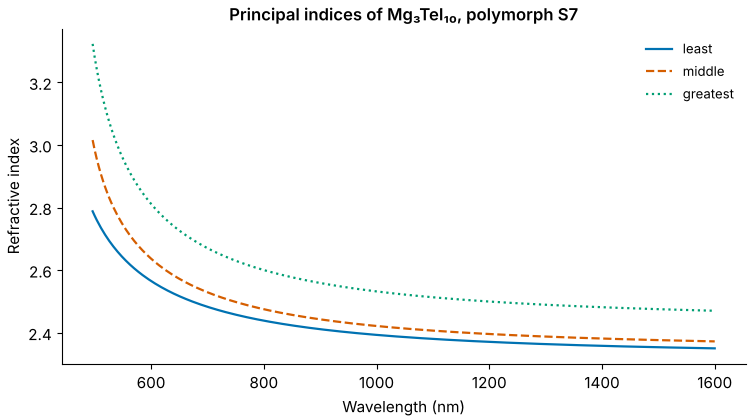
The three principal refractive indices where the crystal doesn't absorb by direct transitions, moved up by 0.47 eV to HSE06's gap. The lattice's part is left out.

Up to 1.95 eV the mean permittivity fits Sellmeier's form n² = 3.2650 + 2.3474 λ²/(λ² − 0.14147), with λ in µm, and misses by 9.6e-04 as a root mean square. From it come the group index, n − λ dn/dλ, and the dispersion of the group velocity, λ³/(2πc²) d²n/dλ². The lattice's part, which turns the dispersion negative in the infrared, is left out.

| Wavelength (nm) | Index | Group index | Dispersion (fs²/mm) |
| --- | --- | --- | --- |
| 656 | 2.600 | 3.259 | 3600 |
| 1064 | 2.439 | 2.596 | 1038 |
| 1550 | 2.400 | 2.465 | 575 |
| 2500 | 2.380 | 2.404 | 319 |

#### Excitons

The gap is indirect, so this is the exciton between the two band edges, and not the one that light makes directly. The band structure's run gave the edges' curvatures along x, y and z, as inverse masses in units of the free electron's: 0.651, 0.987, 0.199 for holes and 0.089, 0.604, 0.189 for electrons. Their means are 0.612 and 0.294, so the reduced mass is μ = 1/(0.612 + 0.294) = 1.103. With the electronic permittivity ε = 5.61, the hydrogen model binds an exciton by 13.606 eV × μ/ε² = 477 meV, at a radius of 0.529 Å × ε/μ = 2.7 Å. That radius is under 8 Å, the least at which the model is trusted here, so the number only says that the exciton is tightly bound.

#### As a solar absorber

A film of thickness d with a mirror behind it absorbs the share 1 − exp(−2αd) of each energy in the standard spectrum AM1.5G (ASTM G173, 1000 W/m²), which gives its short-circuit current J. Its dark current is taken as the emission of a perfect absorber with its gap of 2.5625 eV, without spin–orbit coupling, at 300 K: J₀ = 2πq (kT)³ (x² + 2x + 2) exp(−x)/(h³c²) = 2.46e-37 mA/cm², with q the electron's charge and x the gap over kT. So a weak edge lowers the current, and isn't allowed to raise the open-circuit voltage, V = kT ln(J/J₀ + 1)/q. The efficiency is the greatest power on the diode's curve, J × V × the fill factor, over the sunlight's. All the sunlight above the gap would give 5.5 mA/cm² and 11.4%, which is Shockley and Queisser's limit. Defects, reflection and transport are left out.

| Thickness (nm) | J (mA/cm²) | Share of the light above the gap (%) | V (V) | Fill factor | Efficiency (%) |
| --- | --- | --- | --- | --- | --- |
| 50 | 4.13 | 76 | 2.216 | 0.937 | 8.6 |
| 100 | 4.47 | 82 | 2.218 | 0.937 | 9.3 |
| 200 | 4.65 | 85 | 2.219 | 0.937 | 9.7 |
| 500 | 4.82 | 88 | 2.220 | 0.937 | 10.0 |
| 1000 | 4.91 | 90 | 2.220 | 0.937 | 10.2 |
| 2000 | 4.98 | 91 | 2.221 | 0.937 | 10.4 |
| 5000 | 5.03 | 92 | 2.221 | 0.937 | 10.5 |

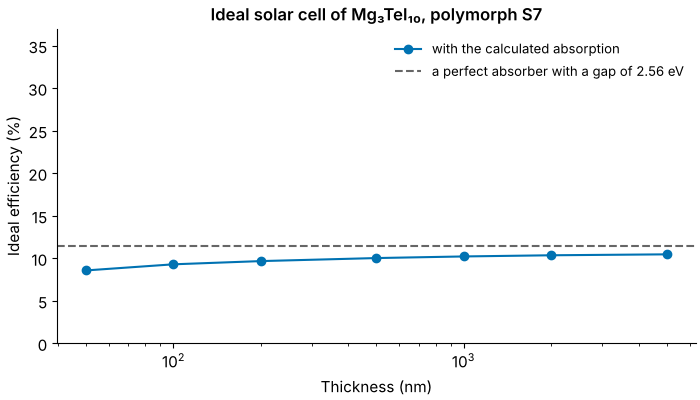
An ideal solar cell's efficiency against the film's thickness, with two passes of the light and a perfect absorber's dark current.

#### Error bars

Each value was found again from the coarser mesh's spectrum, and with the gap raised by its own error bar. Its error bar is the root of the sum of the two changes' squares. That covers the sampling of the Brillouin zone alone, and not along a₃, where both meshes have the same count. The last column has each value with r²SCAN+rVV10's own gap, and so shows how much it hangs on the functional. Neither covers excitons, local fields or the lattice's motion.

|  | Finer mesh | Coarser mesh | Gap raised by its error bar | ± | With no shift |
| --- | --- | --- | --- | --- | --- |
| Mean electronic permittivity after the shift | 5.611 | 5.628 | 5.607 | 0.018 | 6.101 |
| Least principal permittivity | 5.406 | 5.424 | 5.402 | 0.018 | 5.844 |
| Greatest principal permittivity | 5.932 | 5.941 | 5.926 | 0.011 | 6.494 |
| Mean index at 589 nm | 2.6903 | 2.6927 | 2.6873 | 0.0039 | – |
| Birefringence at 589 nm without local fields | 0.2579 | 0.2534 | 0.2563 | 0.0048 | – |
| Energy at which absorption first reaches 1 per µm (eV) | 2.624 | 2.641 | 2.629 | 0.017 | 2.153 |
| Absorption 0.5 eV above the least direct gap (1/µm) | 33.87 | 35.83 | 33.82 | 1.96 | 28.35 |
| Absorption 1 eV above the least direct gap (1/µm) | 52.98 | 55.23 | 53.38 | 2.29 | 45.82 |
| Ideal solar efficiency of a 500 nm film (%) | 10.03 | 9.68 | 9.89 | 0.38 | 18.94 |
| Ideal solar efficiency of a 2 µm film (%) | 10.36 | 9.90 | 10.19 | 0.49 | 19.39 |
| Solar limit of a perfect absorber with the same gap (%) | 11.40 | 11.40 | 11.30 | 0.10 | 20.94 |
| Reflectance at 589 nm (%) | 20.96 | 21.00 | 20.92 | 0.05 | 28.00 |

The error bar of HSE06's gaps is the 0.0051 eV between its two meshes, and covers the mesh alone.

#### Limits

The shift rests on HSE06. Another hybrid can give another gap, which the error bars don't cover.

The exciton's radius is too small for the hydrogen model, so its binding is only a rough size.

Local fields differ between the axes, so they can change the birefringence by far more than its error bar here. A self-consistent response to a field includes them, and this spectrum doesn't.

```

that is more than the sum rule allowed for, which gave no true bound
local fields are still left out, and the other values, tables and pictures keep the first bands
wall time: 664 s on 16 CPU cores (AMD EPYC)
```

Further known sources of error: the limited number of empty bands.

## Carrier masses of Mg3TeI10 (S7)

The bands are VASP's, in r²SCAN, with a Hubbard U where the polymorph has one.

The values are those of state S7, which stands for the polymorph.

### The bands

The cell, in Å, is the one relaxed in r²SCAN+rVV10, with 28 atoms. Tensors below are in its Cartesian frame, directions in square brackets are the nearest short multiples of its vectors, within 8°, and k-points are fractions of its reciprocal vectors.

```
    7.2246    -0.0028     0.0020
   -3.6144    10.4370     0.0067
   -2.4170    -4.1680    13.8122
```

The density was found in r²SCAN without spin–orbit coupling, in VASP, with plane waves to 500 eV on a 4×3×2 mesh. rVV10, which serves the forces, is left out.

VASP printed these iterations, with the energy, its change and the residuals:

```
       N       E                     dE             d eps       ncg     rms          rms(c)
DAV:   1    -0.590292703665E+03   -0.59029E+03   -0.61216E+00  3190   0.757E+00    0.555E+00
DAV:   2    -0.590097130115E+03    0.19557E+00   -0.62524E-01  3400   0.216E+00    0.697E+00
DAV:   3    -0.590098964062E+03   -0.18339E-02   -0.70512E-02  3760   0.576E-01    0.565E+00
DAV:   4    -0.590073863972E+03    0.25100E-01   -0.52052E-02  3370   0.599E-01    0.203E+00
DAV:   5    -0.590074660943E+03   -0.79697E-03   -0.20604E-02  3670   0.307E-01    0.766E-01
DAV:   6    -0.590074479228E+03    0.18171E-03   -0.82264E-04  3600   0.730E-02    0.587E-01
DAV:   7    -0.590074278134E+03    0.20109E-03   -0.51664E-04  3480   0.623E-02    0.309E-01
DAV:   8    -0.590074304248E+03   -0.26114E-04   -0.68556E-04  3580   0.622E-02    0.144E-01
DAV:   9    -0.590074288874E+03    0.15374E-04   -0.11888E-04  2750   0.323E-02    0.106E-01
DAV:  10    -0.590074291720E+03   -0.28454E-05   -0.30071E-05  1960   0.128E-02
   1 F= -.59007429E+03 E0= -.59007429E+03  d E =-.906739E-21
```

Transport needs the bands' slopes within a few kT of each edge, which a uniform mesh smooths over where a valley is narrow. So the levels were found on a 6×4×4 mesh. No band bends sharply enough near an edge to need a finer spacing there. The mesh has 52 distinct k-points. 26 valence and 6 conduction bands come within 1.2 eV of the edges, and BoltzTraP2 fitted each by a Fourier series that reaches 102 Å in real space. The density, the levels and the fit took 660 s on 60 CPUs (Intel Xeon).

These are the levels in eV that VASP returned at those k-points, beginning with the nearest to either edge. V1 is the highest valence level and C1 the lowest conduction level.

| k | V3 | V2 | V1 | C1 | C2 | C3 |
| --- | --- | --- | --- | --- | --- | --- |
| (0, 0, 0) | 2.0075 | 2.0380 | 2.1149 | 4.3167 | 4.3254 | 4.3469 |
| (0, 0, 0.25) | 1.9979 | 2.0542 | 2.1060 | 4.3184 | 4.3223 | 4.3349 |
| (0.167, 0, −0.25) | 1.9813 | 2.0267 | 2.0971 | 4.2262 | 4.3420 | 4.4593 |
| (0.167, 0, 0.5) | 1.9872 | 2.0237 | 2.0925 | 4.2243 | 4.3434 | 4.4621 |
| (0.333, −0.25, 0) | 1.8994 | 2.0204 | 2.0793 | 4.2158 | 4.2850 | 4.4977 |
| (0, 0, 0.5) | 1.9912 | 2.0760 | 2.0908 | 4.3131 | 4.3149 | 4.3336 |
| (0.333, 0, 0.5) | 1.9283 | 1.9882 | 2.0282 | 4.2177 | 4.3338 | 4.4784 |
| (0.333, 0, −0.25) | 1.9409 | 1.9969 | 2.0590 | 4.2186 | 4.3202 | 4.4671 |
| (0.167, 0, 0.25) | 1.9878 | 2.0278 | 2.0765 | 4.2190 | 4.3385 | 4.4630 |
| (0.167, 0, 0) | 1.9816 | 2.0379 | 2.0845 | 4.2203 | 4.3375 | 4.4607 |
| (0.333, −0.25, 0.25) | 1.8722 | 2.0038 | 2.0643 | 4.2238 | 4.2943 | 4.5027 |
| (0.333, 0, 0.25) | 1.8955 | 1.9806 | 2.0221 | 4.2292 | 4.3295 | 4.4846 |
| (0.333, −0.25, −0.25) | 1.9236 | 2.0166 | 2.0767 | 4.2297 | 4.2775 | 4.4877 |
| (0.167, −0.25, 0) | 1.9588 | 2.0393 | 2.0658 | 4.2302 | 4.3342 | 4.4571 |
| (0.333, 0, 0) | 1.9054 | 1.9879 | 2.0486 | 4.2309 | 4.3144 | 4.4735 |
| (0.167, −0.25, 0.25) | 1.9433 | 2.0356 | 2.0489 | 4.2332 | 4.3326 | 4.4458 |
| (0.333, −0.25, 0.5) | 1.8835 | 1.9984 | 2.0622 | 4.2357 | 4.2883 | 4.4932 |
| (0.167, −0.25, −0.25) | 1.9641 | 2.0271 | 2.0693 | 4.2368 | 4.3307 | 4.4443 |
| (0.167, −0.25, 0.5) | 1.9507 | 2.0300 | 2.0517 | 4.2386 | 4.3294 | 4.4335 |
| (0.167, 0.5, 0.25) | 1.8918 | 1.9639 | 2.0641 | 4.2689 | 4.2984 | 4.4848 |
| (0.167, 0.25, 0) | 1.8878 | 1.9710 | 2.0597 | 4.2665 | 4.2866 | 4.4561 |
| (0.167, 0.5, 0.5) | 1.9074 | 1.9243 | 2.0591 | 4.2546 | 4.2967 | 4.4857 |
| (0.167, 0.25, 0.25) | 1.8918 | 1.9746 | 2.0587 | 4.2755 | 4.2929 | 4.4597 |
| (0.167, 0.5, −0.25) | 1.9053 | 1.9632 | 2.0567 | 4.2542 | 4.2868 | 4.4874 |
| (0.167, 0.5, 0) | 1.9128 | 1.9667 | 2.0549 | 4.2675 | 4.2898 | 4.4870 |
| (0.167, 0.25, 0.5) | 1.9089 | 1.9667 | 2.0545 | 4.2781 | 4.2855 | 4.4591 |
| (0.167, 0.25, −0.25) | 1.9050 | 1.9716 | 2.0524 | 4.2678 | 4.2809 | 4.4559 |
| (0.5, 0, 0.5) | 1.9237 | 1.9494 | 1.9902 | 4.2571 | 4.3690 | 4.4781 |
| (0.5, 0.5, 0) | 1.9393 | 1.9715 | 1.9925 | 4.2591 | 4.3934 | 4.4387 |
| (0.5, 0.25, 0) | 1.9247 | 1.9396 | 2.0407 | 4.3050 | 4.3892 | 4.4163 |
| (0.5, 0, 0.25) | 1.9192 | 1.9431 | 1.9917 | 4.2671 | 4.3835 | 4.4592 |
| (0.333, 0.5, 0) | 1.9003 | 1.9425 | 2.0378 | 4.2689 | 4.3720 | 4.4591 |
| (0, 0.25, 0.25) | 1.9544 | 2.0301 | 2.0380 | 4.2735 | 4.3148 | 4.3782 |
| (0.5, 0.25, −0.25) | 1.9217 | 1.9419 | 2.0377 | 4.3146 | 4.3859 | 4.4178 |
| (0, 0.5, 0) | 1.9277 | 1.9557 | 1.9834 | 4.2698 | 4.2882 | 4.4821 |
| (0.5, 0.5, 0.25) | 1.9333 | 1.9483 | 1.9885 | 4.2704 | 4.3846 | 4.4570 |
| (0.333, 0.25, −0.25) | 1.8490 | 1.9486 | 2.0343 | 4.3187 | 4.3612 | 4.4439 |
| (0.333, 0.5, −0.25) | 1.8906 | 1.9292 | 2.0030 | 4.2739 | 4.3688 | 4.4588 |
| (0, 0.5, 0.25) | 1.9472 | 1.9585 | 1.9838 | 4.2749 | 4.2923 | 4.4654 |
| (0, 0.25, 0) | 1.9651 | 2.0118 | 2.0307 | 4.2825 | 4.3226 | 4.3711 |
| (0.5, 0, 0) | 1.9263 | 1.9500 | 1.9766 | 4.2772 | 4.3950 | 4.4434 |
| (0, 0.25, 0.5) | 1.9458 | 2.0213 | 2.0281 | 4.2804 | 4.3192 | 4.3690 |
| (0, 0.5, 0.5) | 1.8782 | 1.9615 | 1.9633 | 4.2792 | 4.2943 | 4.4559 |
| (0.333, 0.5, 0.25) | 1.8751 | 1.9381 | 2.0208 | 4.2799 | 4.3718 | 4.4674 |
| (0, 0.25, −0.25) | 1.9612 | 2.0053 | 2.0269 | 4.2915 | 4.3279 | 4.3604 |
| (0.5, 0.25, 0.25) | 1.9183 | 1.9508 | 2.0261 | 4.3063 | 4.3809 | 4.4125 |
| (0.5, 0.5, 0.5) | 1.8977 | 1.9337 | 1.9742 | 4.2827 | 4.3757 | 4.4756 |
| (0.5, 0.25, 0.5) | 1.9036 | 1.9460 | 2.0231 | 4.3138 | 4.3752 | 4.4171 |
| (0.333, 0.5, 0.5) | 1.8662 | 1.9251 | 1.9881 | 4.2845 | 4.3684 | 4.4674 |
| (0.333, 0.25, 0) | 1.8263 | 1.9493 | 2.0178 | 4.3246 | 4.3644 | 4.4543 |
| (0.333, 0.25, 0.5) | 1.8661 | 1.9259 | 2.0144 | 4.3117 | 4.3720 | 4.4575 |
| (0.333, 0.25, 0.25) | 1.8500 | 1.9266 | 2.0079 | 4.3181 | 4.3743 | 4.4700 |

BoltzTraP2 returned 2.1149 eV for the valence band's top and 4.1923 eV for the conduction band's bottom. Their difference is a gap of 2.077 eV, against 2.088 eV in the run that relaxed the cell, which had rVV10 and other settings. A semilocal gap is too narrow, and a hybrid functional widens it by mixing in exact exchange. In separate runs in our DFT code, the dielectric-dependent hybrid of r²SCAN made this state's gap 0.988 eV wider than r²SCAN did, so for transport the two sides were moved that much further apart. That matters only for carriers that heat excites across it, and leaves the masses as they are.

A series can swing between its points, so 40 further k-points beside the edges were calculated and kept out of the fit:

| k | V1 calculated | V1 fitted | C1 calculated | C1 fitted |
| --- | --- | --- | --- | --- |
| (0.005, −0.018, −0.011) | 2.1145 | 2.1142 | 4.3137 | 4.3163 |
| (−0.026, −0.013, 0.028) | 2.1127 | 2.1124 | 4.2981 | 4.3123 |
| (−0.016, 0.048, −0.071) | 2.1106 | 2.1087 | 4.3021 | 4.3142 |
| (−0.068, 0.088, 0.057) | 2.1046 | 2.1015 | 4.2618 | 4.2915 |
| (0.005, −0.018, 0.239) | 2.1055 | 2.1055 | 4.3141 | 4.3185 |
| (−0.026, −0.013, 0.278) | 2.1054 | 2.1060 | 4.2978 | 4.3149 |
| (−0.016, 0.048, 0.179) | 2.1099 | 2.1075 | 4.3037 | 4.3144 |
| (−0.068, 0.088, 0.307) | 2.1041 | 2.0976 | 4.2651 | 4.2925 |
| (0.005, −0.018, 0.489) | 2.0906 | 2.0904 | 4.3109 | 4.3128 |
| (−0.026, −0.013, −0.472) | 2.0896 | 2.0904 | 4.2896 | 4.3083 |
| (−0.016, 0.048, 0.429) | 2.0933 | 2.0904 | 4.3029 | 4.3101 |
| (−0.068, 0.088, −0.443) | 2.0835 | 2.0801 | 4.2616 | 4.2899 |
| (0.171, −0.018, −0.011) | 2.0889 | 2.0862 | 4.2180 | 4.2172 |
| (0.14, −0.013, 0.028) | 2.0896 | 2.0875 | 4.2247 | 4.2362 |
| (0.15, 0.048, −0.071) | 2.0775 | 2.0841 | 4.2309 | 4.2341 |
| (0.099, 0.088, 0.057) | 2.0767 | 2.0784 | 4.2501 | 4.2630 |
| (0.171, −0.018, 0.239) | 2.0801 | 2.0761 | 4.2166 | 4.2159 |
| (0.14, −0.013, 0.278) | 2.0824 | 2.0798 | 4.2233 | 4.2349 |
| (0.15, 0.048, 0.179) | 2.0639 | 2.0760 | 4.2270 | 4.2301 |
| (0.099, 0.088, 0.307) | 2.0657 | 2.0776 | 4.2460 | 4.2608 |
| (0.171, −0.018, 0.489) | 2.0951 | 2.0919 | 4.2219 | 4.2211 |
| (0.14, −0.013, −0.472) | 2.0992 | 2.0965 | 4.2288 | 4.2404 |
| (0.15, 0.048, 0.429) | 2.0777 | 2.0854 | 4.2305 | 4.2345 |
| (0.099, 0.088, −0.443) | 2.0774 | 2.0853 | 4.2511 | 4.2692 |
| (0.171, −0.018, −0.261) | 2.1015 | 2.0988 | 4.2240 | 4.2230 |
| (0.14, −0.013, −0.222) | 2.1031 | 2.1015 | 4.2308 | 4.2425 |
| (0.15, 0.048, −0.321) | 2.0845 | 2.0921 | 4.2349 | 4.2396 |
| (0.099, 0.088, −0.193) | 2.0773 | 2.0850 | 4.2553 | 4.2713 |
| (0.338, −0.018, 0.489) | 2.0336 | 2.0296 | 4.2173 | 4.2170 |
| (0.307, −0.013, −0.472) | 2.0499 | 2.0462 | 4.2161 | 4.2079 |
| (0.317, 0.048, 0.429) | 2.0059 | 2.0202 | 4.2266 | 4.2281 |
| (0.265, 0.088, −0.443) | 2.0224 | 2.0499 | 4.2348 | 4.2286 |
| (0.338, −0.018, −0.261) | 2.0610 | 2.0598 | 4.2167 | 4.2165 |
| (0.307, −0.013, −0.222) | 2.0688 | 2.0720 | 4.2177 | 4.2078 |
| (0.317, 0.048, −0.321) | 2.0446 | 2.0499 | 4.2239 | 4.2251 |
| (0.265, 0.088, −0.193) | 2.0584 | 2.0672 | 4.2378 | 4.2296 |
| (0.338, −0.268, −0.011) | 2.0762 | 2.0763 | 4.2147 | 4.2192 |
| (0.307, −0.263, 0.028) | 2.0764 | 2.0772 | 4.2118 | 4.2103 |
| (0.317, −0.202, −0.071) | 2.0900 | 2.0879 | 4.2222 | 4.2083 |
| (0.265, −0.162, 0.057) | 2.0906 | 2.0825 | 4.2126 | 4.1945 |

Over all the bands, weighted by how near each level is to its edge, the root mean square miss is 9.1 meV. The series overshoots the calculated edges by 24 meV at most.

### Valleys and band edges

A valley is a minimum of a band's distance from the gap. Minima with a barrier of under 15 meV between them count as one valley, which is placed at a point of symmetry if it holds one, and its depth is that of its lowest point. These lie within 0.3 eV of their edge. Copies are those that symmetry makes, less any that are joined in that way, and more copies or bands hold more carriers at the same energy.

| Carriers | k | Depth (eV) | Copies | Bands |
| --- | --- | --- | --- | --- |
| holes | (0, 0, 0) | 0.000 | 1 | 1 |
| holes | (0, 0, 0.5) | 0.039 | 1 | 1 |
| holes | (0, 0, 0) | 0.107 | 1 | 1 |
| holes | (0, 0, 0) | 0.142 | 1 | 1 |
| holes | (0, 0, 0) | 0.171 | 1 | 1 |
| holes | (0, 0, 0) | 0.218 | 1 | 1 |
| holes | (0.5, 0, 0.5) | 0.226 | 1 | 1 |
| holes | (0, 0.5, 0) | 0.294 | 1 | 1 |
| electrons | (0.25, −0.111, 0.028) | 0.000 | 2 | 1 |
| electrons | (0.133, 0.389, −0.194) | 0.078 | 2 | 1 |
| electrons | (0.333, −0.222, −0.25) | 0.084 | 2 | 1 |
| electrons | (0, 0, 0.5) | 0.141 | 1 | 1 |
| electrons | (−0.483, −0.278, −0.222) | 0.219 | 2 | 1 |
| electrons | (0, 0, 0.5) | 0.255 | 1 | 1 |
| electrons | (0.5, 0.5, 0) | 0.288 | 1 | 1 |
| electrons | (0, 0.5, 0) | 0.294 | 1 | 1 |

The highest valence band is 0.15 eV wide among the calculated points, and the lowest conduction band 0.11 eV.

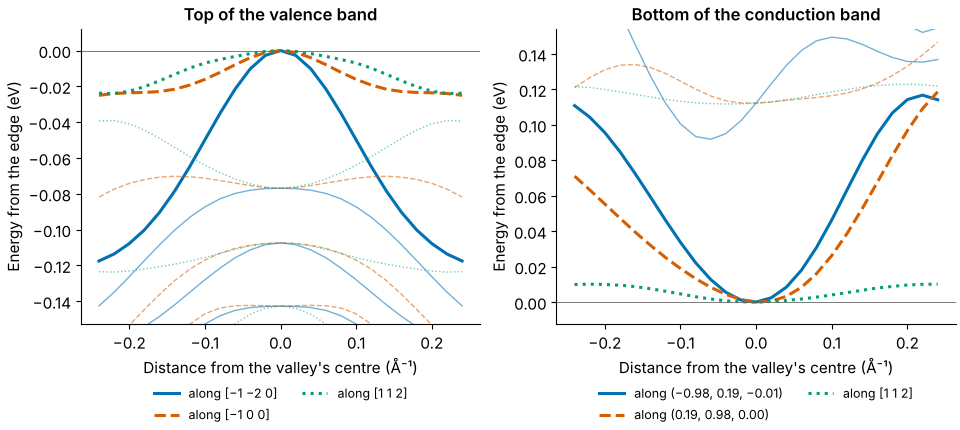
The interpolated bands of Mg3TeI10 (S7) near each edge, in r²SCAN, along the three principal axes of that side's conductivity. Thick lines are the band at the edge, and thin ones any of the next three that come into view. The two panels have their own scales.

The band at the holes' edge, in eV from that edge, through k = (0, 0, 0):

| Distance (Å⁻¹) | Along [−1 −2 0] | Along [−1 0 0] | Along [1 1 2] |
| --- | --- | --- | --- |
| −0.24 | −0.1175 | −0.0250 | −0.0238 |
| −0.22 | −0.1136 | −0.0240 | −0.0240 |
| −0.20 | −0.1078 | −0.0236 | −0.0227 |
| −0.18 | −0.1002 | −0.0234 | −0.0202 |
| −0.16 | −0.0904 | −0.0229 | −0.0169 |
| −0.14 | −0.0785 | −0.0216 | −0.0133 |
| −0.12 | −0.0648 | −0.0193 | −0.0098 |
| −0.10 | −0.0499 | −0.0161 | −0.0070 |
| −0.08 | −0.0351 | −0.0122 | −0.0050 |
| −0.06 | −0.0215 | −0.0079 | −0.0033 |
| −0.04 | −0.0102 | −0.0040 | −0.0017 |
| −0.02 | −0.0027 | −0.0011 | −0.0005 |
| 0.00 | 0.0000 | 0.0000 | 0.0000 |
| 0.02 | −0.0027 | −0.0011 | −0.0005 |
| 0.04 | −0.0102 | −0.0040 | −0.0017 |
| 0.06 | −0.0215 | −0.0079 | −0.0033 |
| 0.08 | −0.0351 | −0.0122 | −0.0050 |
| 0.10 | −0.0499 | −0.0161 | −0.0070 |
| 0.12 | −0.0648 | −0.0193 | −0.0098 |
| 0.14 | −0.0785 | −0.0216 | −0.0133 |
| 0.16 | −0.0904 | −0.0229 | −0.0169 |
| 0.18 | −0.1002 | −0.0234 | −0.0202 |
| 0.20 | −0.1078 | −0.0236 | −0.0227 |
| 0.22 | −0.1136 | −0.0240 | −0.0240 |
| 0.24 | −0.1175 | −0.0250 | −0.0238 |

Its rise is its mean move away from the gap at ±0.04 Å⁻¹, and a parabola has m/mₑ = 3.81 eV Å² × k² over that rise. These masses are the fitted series' at this one point, and the next section's average over all the warm carriers. A rise that is smaller than the fit's miss of 9.1 meV gives only a rough one.

| Along | Rise (meV) | Mass (mₑ) |
| --- | --- | --- |
| [−1 −2 0] | 10.20 | 0.60 |
| [−1 0 0] | 4.00 | 1.5 |
| [1 1 2] | 1.70 | 3.6 |

The band at the electrons' edge, in eV from that edge, through k = (0.25, −0.111, 0.028):

| Distance (Å⁻¹) | Along (−0.98, 0.19, −0.01) | Along (0.19, 0.98, 0.00) | Along [1 1 2] |
| --- | --- | --- | --- |
| −0.24 | 0.1109 | 0.0711 | 0.0100 |
| −0.22 | 0.1044 | 0.0634 | 0.0102 |
| −0.20 | 0.0957 | 0.0554 | 0.0100 |
| −0.18 | 0.0849 | 0.0474 | 0.0096 |
| −0.16 | 0.0726 | 0.0396 | 0.0088 |
| −0.14 | 0.0596 | 0.0322 | 0.0076 |
| −0.12 | 0.0464 | 0.0253 | 0.0062 |
| −0.10 | 0.0338 | 0.0190 | 0.0047 |
| −0.08 | 0.0223 | 0.0133 | 0.0031 |
| −0.06 | 0.0128 | 0.0084 | 0.0018 |
| −0.04 | 0.0056 | 0.0044 | 0.0008 |
| −0.02 | 0.0012 | 0.0015 | 0.0002 |
| 0.00 | 0.0001 | 0.0001 | 0.0001 |
| 0.02 | 0.0025 | 0.0006 | 0.0004 |
| 0.04 | 0.0085 | 0.0033 | 0.0010 |
| 0.06 | 0.0181 | 0.0084 | 0.0018 |
| 0.08 | 0.0310 | 0.0162 | 0.0029 |
| 0.10 | 0.0464 | 0.0263 | 0.0041 |
| 0.12 | 0.0632 | 0.0386 | 0.0054 |
| 0.14 | 0.0798 | 0.0526 | 0.0067 |
| 0.16 | 0.0948 | 0.0675 | 0.0080 |
| 0.18 | 0.1067 | 0.0826 | 0.0089 |
| 0.20 | 0.1143 | 0.0968 | 0.0097 |
| 0.22 | 0.1168 | 0.1092 | 0.0101 |
| 0.24 | 0.1142 | 0.1187 | 0.0102 |

Its rises and masses are found in the same way. A rise that is smaller than the fit's miss gives only a rough mass.

| Along | Rise (meV) | Mass (mₑ) |
| --- | --- | --- |
| (−0.98, 0.19, −0.01) | 6.95 | 0.88 |
| (0.19, 0.98, 0.00) | 3.75 | 1.6 |
| [1 1 2] | 0.80 | 7.6 |

### Effective masses

The mass that counts for conduction averages over every valley and band that the carriers occupy. With one time τ between collisions, σ = ne²τ/m, so the calculated σ/τ and n give the tensor 1/m without any knowledge of τ.

For holes at 300 K, BoltzTraP2 returned these densities and conductivities, with σ/τ in 10¹⁶ S/(m s):

| Fermi level into the band (eV) | Holes per cm³ | xx | xy | xz | yy | yz | zz |
| --- | --- | --- | --- | --- | --- | --- | --- |
| −0.260 | 1.06×10¹⁶ | 0.0070 | −0.0008 | 0.0000 | 0.0128 | 0.0000 | 0.0017 |
| −0.240 | 2.30×10¹⁶ | 0.0152 | −0.0017 | 0.0000 | 0.0277 | 0.0001 | 0.0038 |
| −0.220 | 4.98×10¹⁶ | 0.0330 | −0.0036 | 0.0001 | 0.0600 | 0.0001 | 0.0082 |
| −0.200 | 1.08×10¹⁷ | 0.0715 | −0.0079 | 0.0002 | 0.1301 | 0.0003 | 0.0178 |
| −0.180 | 2.34×10¹⁷ | 0.1551 | −0.0171 | 0.0005 | 0.2821 | 0.0007 | 0.0386 |
| −0.160 | 5.07×10¹⁷ | 0.3360 | −0.0370 | 0.0011 | 0.6111 | 0.0014 | 0.0836 |
| −0.140 | 1.10×10¹⁸ | 0.7280 | −0.0800 | 0.0023 | 1.3234 | 0.0031 | 0.1811 |
| −0.120 | 2.38×10¹⁸ | 1.5761 | −0.1730 | 0.0048 | 2.8624 | 0.0067 | 0.3917 |
| −0.100 | 5.14×10¹⁸ | 3.4074 | −0.3724 | 0.0098 | 6.1759 | 0.0146 | 0.8449 |
| −0.080 | 1.11×10¹⁹ | 7.3437 | −0.7958 | 0.0181 | 13.2546 | 0.0318 | 1.8126 |
| −0.060 | 2.37×10¹⁹ | 15.7257 | −1.6737 | 0.0261 | 28.1337 | 0.0696 | 3.8441 |
| −0.040 | 5.01×10¹⁹ | 33.2389 | −3.4096 | 0.0058 | 58.3994 | 0.1527 | 7.9665 |

Between those rows, the 1.0×10¹⁷ holes per cm³ of a net doping of 10¹⁷ have this σ/τ, in the same unit:

```
    0.066255    -0.007296     0.000212
   -0.007296     0.120548     0.000281
    0.000212     0.000281     0.016489
```

Dividing by ne²/mₑ = 0.2818, also in that unit, gives 1/m in 1/mₑ:

```
    0.23512    -0.02589     0.00075
   -0.02589     0.42779     0.00100
    0.00075     0.00100     0.05851
```

Its principal masses are 2.3 along [1 2 0], 4.3 along [1 0 0] and 17 along [1 1 2]. The conductivity mass of grains side by side is their harmonic mean, 4.16 mₑ. The Fermi level lies 0.202 eV from the edge, inside the gap, where one parabolic band of free electrons would hold 1.01×10¹⁶ per cm³. The density-of-states mass is therefore (1.00×10¹⁷/1.01×10¹⁶)^(2/3) = 4.60 mₑ.

With four different tenths of the k-points left out of the fit, though never the two at the edges, the conductivity mass is 4.157, 4.227, 4.187 and 4.201. Its largest change, 0.069 mₑ, is taken as the error from the sampling.

For electrons at 300 K, BoltzTraP2 returned these densities and conductivities, with σ/τ in 10¹⁶ S/(m s):

| Fermi level into the band (eV) | Electrons per cm³ | xx | xy | xz | yy | yz | zz |
| --- | --- | --- | --- | --- | --- | --- | --- |
| −0.260 | 1.05×10¹⁶ | 0.0172 | −0.0012 | 0.0001 | 0.0109 | 0.0000 | 0.0006 |
| −0.240 | 2.28×10¹⁶ | 0.0373 | −0.0027 | 0.0002 | 0.0236 | 0.0000 | 0.0013 |
| −0.220 | 4.94×10¹⁶ | 0.0808 | −0.0059 | 0.0004 | 0.0511 | 0.0000 | 0.0028 |
| −0.200 | 1.07×10¹⁷ | 0.1751 | −0.0127 | 0.0009 | 0.1107 | 0.0000 | 0.0060 |
| −0.180 | 2.32×10¹⁷ | 0.3795 | −0.0276 | 0.0019 | 0.2400 | 0.0000 | 0.0130 |
| −0.160 | 5.03×10¹⁷ | 0.8221 | −0.0597 | 0.0042 | 0.5199 | 0.0001 | 0.0282 |
| −0.140 | 1.09×10¹⁸ | 1.7799 | −0.1294 | 0.0091 | 1.1258 | 0.0002 | 0.0610 |
| −0.120 | 2.36×10¹⁸ | 3.8481 | −0.2799 | 0.0196 | 2.4344 | 0.0004 | 0.1319 |
| −0.100 | 5.09×10¹⁸ | 8.2948 | −0.6039 | 0.0422 | 5.2495 | 0.0007 | 0.2842 |
| −0.080 | 1.10×10¹⁹ | 17.7659 | −1.2965 | 0.0902 | 11.2533 | 0.0011 | 0.6084 |
| −0.060 | 2.34×10¹⁹ | 37.5480 | −2.7536 | 0.1900 | 23.8284 | 0.0008 | 1.2846 |
| −0.040 | 4.90×10¹⁹ | 77.2702 | −5.7213 | 0.3884 | 49.2304 | −0.0043 | 2.6405 |
| −0.020 | 9.94×10¹⁹ | 151.3550 | −11.3996 | 0.7557 | 97.2100 | −0.0256 | 5.1715 |

Between those rows, the 1.0×10¹⁷ electrons per cm³ of a net doping of 10¹⁷ have this σ/τ, in the same unit:

```
    0.163401    -0.011873     0.000834
   -0.011873     0.103336     0.000017
    0.000834     0.000017     0.005601
```

Dividing by ne²/mₑ = 0.2818, also in that unit, gives 1/m in 1/mₑ:

```
    0.57986    -0.04213     0.00296
   -0.04213     0.36671     0.00006
    0.00296     0.00006     0.01987
```

Its principal masses are 1.7 along (0.98, −0.19, 0.01), 2.8 along (0.19, 0.98, 0.00) and over 30 along [1 1 2]. The conductivity mass of grains side by side is their harmonic mean, 3.10 mₑ. The Fermi level lies 0.202 eV from the edge, inside the gap, where one parabolic band of free electrons would hold 1.02×10¹⁶ per cm³. The density-of-states mass is therefore (1.00×10¹⁷/1.02×10¹⁶)^(2/3) = 4.57 mₑ.

With four different tenths of the k-points left out of the fit, though never the two at the edges, the conductivity mass is 3.176, 3.314, 3.125 and 3.204. Its largest change, 0.21 mₑ, is taken as the error from the sampling. BoltzTraP2's four fits and sums, for both carriers, took 12 s on 4 CPUs (AMD EPYC).

Hotter carriers reach further from the edge, where a band is no longer a parabola and other valleys begin:

| Carriers | T (K) | Lightest | Middle | Heaviest | Conductivity mass | Density-of-states mass |
| --- | --- | --- | --- | --- | --- | --- |
| holes | 300 | 2.32 | 4.32 | 17.1 | 4.16 | 4.60 |
| holes | 600 | 4.25 | 5.69 | 26.5 | 6.68 | 5.17 |
| holes | 900 | 6.30 | 7.19 | over 30 | 9.07 | 5.20 |
| electrons | 300 | 1.70 | 2.79 | over 30 | 3.10 | 4.57 |
| electrons | 600 | 3.13 | 4.91 | over 30 | 5.62 | 4.73 |
| electrons | 900 | 4.46 | 7.21 | over 30 | 8.10 | 4.54 |

### The undoped crystal

A band holds carriers as N = 2(m kT/2πħ²)^(3/2) levels at its edge would, with m the density-of-states mass above. Heat then excites nᵢ = √(N_c N_v) exp(−E_g/2kT) of each kind. The gap is 2.077 + 0.988 = 3.065 eV, with the correction from the dielectric-dependent hybrid of r²SCAN, and is kept at its value for atoms at rest. Hybrids differ in how much exact exchange they mix in, and so in the gap. In the calculation of this polymorph's optics, HSE06 widens it by 2.562 − 2.088 = 0.474 eV. That would multiply nᵢ at 300 K by exp((0.988 − 0.474) eV/2kT), which is about 21000, and shows how uncertain nᵢ is.

| T (K) | N_c (per cm³) | N_v (per cm³) | E_g/2kT | nᵢ (per cm³) | Fermi level above the valence top (eV) |
| --- | --- | --- | --- | --- | --- |
| 300 | 2.45×10²⁰ | 2.47×10²⁰ | 59.29 | 4.40×10⁻⁶ | 1.533 |
| 600 | 7.30×10²⁰ | 8.34×10²⁰ | 29.64 | 1.04×10⁸ | 1.536 |
| 900 | 1.26×10²¹ | 1.55×10²¹ | 19.76 | 3.65×10¹² | 1.541 |

### Limits

A mass's error bar is its largest change when a tenth of the k-points is left out of the fit. That covers the sampling alone, and not the functional or the model. Spin–orbit coupling is left out of S7, though heavy elements make up much of a band edge in the run that relaxed the cell, so that side's mass is uncertain. No Boltzmann mobility is given for holes. The holes' conductivity mass is over 3 electron masses, so they would go only about an atomic spacing between collisions, and band transport doesn't describe them. No Boltzmann mobility is given for electrons. The electrons' conductivity mass is over 3 electron masses, so they would go only about an atomic spacing between collisions, and band transport doesn't describe them. Whether the crystal can be doped is a question for its defects.

## Thermoelectric transport in Mg3TeI10 (S7)

The bands are VASP's, in r²SCAN, with a Hubbard U where the polymorph has one.

The values are those of state S7, which stands for the polymorph. The bands, and any rates of scattering, are those of the calculation of the carriers.

### From the bands alone

The Seebeck coefficient S is the mean entropy that a carrier takes with it, over its charge. It depends on how the time between collisions changes with energy, and not on its size, so with few carriers, all of one kind, the bands nearly settle it. Rigid bands are filled to each doping. Two simple models show how much it hangs on the scattering: one time for all carriers, and a rate in proportion to the density of states, as sound waves give. σ/τ is the conductivity for each second of that one time. A mean S is tr(σS)/tr σ, in which each direction counts by its conductivity, so off-diagonal terms can put it outside the three entries shown. The second model's rate can turn the sign of S, which is that model's doing and no prediction. Where heat excites about as many carriers as the doping gives, electrons and holes cancel in S, which then hangs on the gap and on the ratio of their times.

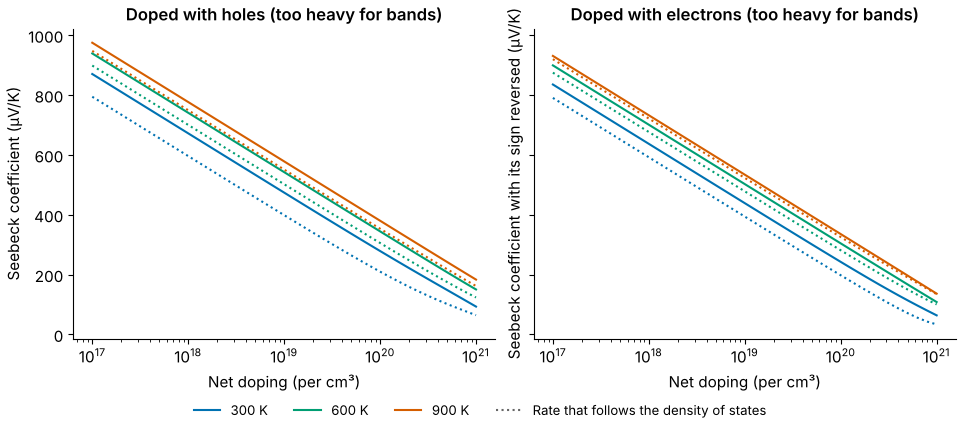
The Seebeck coefficient of Mg3TeI10 (S7) from its bands alone, for grains side by side. Solid lines give every carrier the same time between collisions, and dotted ones a rate of scattering in proportion to the density of states. Where the carriers are too heavy for bands, the values are only formal.

With holes, which are too heavy for band transport, so that these are formal values, BoltzTraP2's sums give the following, with S in μV/K:

| T (K) | Net doping per cm³ | Fermi level into the band (eV) | S xx | S yy | S zz | Mean S | Mean S in the second model | σ/τ (S/(m s)) |
| --- | --- | --- | --- | --- | --- | --- | --- | --- |
| 300 | 10¹⁷ | −0.202 | +906 | +853 | +853 | +870 | +794 | 6.78×10¹⁴ |
| 300 | 3×10¹⁷ | −0.174 | +812 | +759 | +759 | +776 | +700 | 2.03×10¹⁵ |
| 300 | 10¹⁸ | −0.142 | +708 | +655 | +655 | +672 | +596 | 6.77×10¹⁵ |
| 300 | 3×10¹⁸ | −0.114 | +614 | +561 | +561 | +578 | +502 | 2.03×10¹⁶ |
| 300 | 10¹⁹ | −0.083 | +510 | +457 | +457 | +474 | +399 | 6.74×10¹⁶ |
| 300 | 3×10¹⁹ | −0.054 | +415 | +363 | +364 | +380 | +306 | 2.00×10¹⁷ |
| 300 | 10²⁰ | −0.021 | +311 | +262 | +264 | +279 | +210 | 6.48×10¹⁷ |
| 300 | 3×10²⁰ | +0.012 | +215 | +174 | +178 | +189 | +132 | 1.80×10¹⁸ |
| 300 | 10²¹ | +0.059 | +101 | +86 | +100 | +93 | +64 | 4.80×10¹⁸ |
| 600 | 10¹⁷ | −0.467 | +958 | +921 | +967 | +939 | +899 | 4.22×10¹⁴ |
| 600 | 3×10¹⁷ | −0.410 | +863 | +826 | +873 | +845 | +804 | 1.27×10¹⁵ |
| 600 | 10¹⁸ | −0.348 | +759 | +722 | +769 | +741 | +700 | 4.22×10¹⁵ |
| 600 | 3×10¹⁸ | −0.291 | +665 | +628 | +674 | +646 | +606 | 1.26×10¹⁶ |
| 600 | 10¹⁹ | −0.229 | +561 | +524 | +571 | +542 | +502 | 4.21×10¹⁶ |
| 600 | 3×10¹⁹ | −0.171 | +466 | +429 | +477 | +448 | +408 | 1.26×10¹⁷ |
| 600 | 10²⁰ | −0.108 | +362 | +326 | +375 | +344 | +306 | 4.13×10¹⁷ |
| 600 | 3×10²⁰ | −0.047 | +268 | +232 | +284 | +251 | +215 | 1.19×10¹⁸ |
| 600 | 10²¹ | +0.028 | +165 | +129 | +195 | +150 | +124 | 3.45×10¹⁸ |
| 900 | 10¹⁷ | −0.748 | +991 | +952 | +1015 | +975 | +948 | 3.11×10¹⁴ |
| 900 | 3×10¹⁷ | −0.663 | +897 | +857 | +921 | +880 | +853 | 9.32×10¹⁴ |
| 900 | 10¹⁸ | −0.570 | +793 | +753 | +817 | +777 | +749 | 3.11×10¹⁵ |
| 900 | 3×10¹⁸ | −0.484 | +698 | +659 | +723 | +682 | +655 | 9.32×10¹⁵ |
| 900 | 10¹⁹ | −0.391 | +594 | +555 | +619 | +578 | +551 | 3.10×10¹⁶ |
| 900 | 3×10¹⁹ | −0.305 | +500 | +460 | +525 | +484 | +457 | 9.28×10¹⁶ |
| 900 | 10²⁰ | −0.211 | +396 | +356 | +421 | +380 | +353 | 3.06×10¹⁷ |
| 900 | 3×10²⁰ | −0.122 | +302 | +261 | +328 | +286 | +260 | 8.93×10¹⁷ |
| 900 | 10²¹ | −0.017 | +199 | +157 | +228 | +183 | +162 | 2.71×10¹⁸ |

With four different tenths of the k-points left out of the fit, the mean S at 300 K and 10¹⁹ holes per cm³ is +472.8, +474.3, +469.7 and +471.6.

With electrons, which are too heavy for band transport, so that these are formal values, BoltzTraP2's sums give the following, with S in μV/K:

| T (K) | Net doping per cm³ | Fermi level into the band (eV) | S xx | S yy | S zz | Mean S | Mean S in the second model | σ/τ (S/(m s)) |
| --- | --- | --- | --- | --- | --- | --- | --- | --- |
| 300 | 10¹⁷ | −0.202 | −831 | −842 | −835 | −835 | −790 | 9.08×10¹⁴ |
| 300 | 3×10¹⁷ | −0.173 | −736 | −747 | −740 | −741 | −696 | 2.72×10¹⁵ |
| 300 | 10¹⁸ | −0.142 | −633 | −644 | −637 | −637 | −592 | 9.07×10¹⁵ |
| 300 | 3×10¹⁸ | −0.114 | −538 | −549 | −542 | −542 | −498 | 2.72×10¹⁶ |
| 300 | 10¹⁹ | −0.082 | −434 | −446 | −439 | −439 | −394 | 9.02×10¹⁶ |
| 300 | 3×10¹⁹ | −0.053 | −340 | −351 | −345 | −345 | −300 | 2.67×10¹⁷ |
| 300 | 10²⁰ | −0.020 | −238 | −250 | −245 | −243 | −198 | 8.51×10¹⁷ |
| 300 | 3×10²⁰ | +0.015 | −148 | −160 | −159 | −153 | −109 | 2.24×10¹⁸ |
| 300 | 10²¹ | +0.065 | −64 | −65 | −60 | −64 | −33 | 5.07×10¹⁸ |
| 600 | 10¹⁷ | −0.460 | −901 | −897 | −897 | −899 | −875 | 5.01×10¹⁴ |
| 600 | 3×10¹⁷ | −0.403 | −807 | −802 | −802 | −805 | −780 | 1.50×10¹⁵ |
| 600 | 10¹⁸ | −0.341 | −703 | −699 | −698 | −701 | −677 | 5.01×10¹⁵ |
| 600 | 3×10¹⁸ | −0.284 | −608 | −604 | −604 | −606 | −582 | 1.50×10¹⁶ |
| 600 | 10¹⁹ | −0.222 | −505 | −500 | −500 | −503 | −478 | 5.00×10¹⁶ |
| 600 | 3×10¹⁹ | −0.164 | −410 | −405 | −405 | −408 | −384 | 1.49×10¹⁷ |
| 600 | 10²⁰ | −0.100 | −307 | −301 | −302 | −304 | −281 | 4.83×10¹⁷ |
| 600 | 3×10²⁰ | −0.039 | −214 | −206 | −207 | −210 | −190 | 1.35×10¹⁸ |
| 600 | 10²¹ | +0.040 | −115 | −99 | −102 | −108 | −100 | 3.54×10¹⁸ |
| 900 | 10¹⁷ | −0.732 | −936 | −923 | −929 | −931 | −920 | 3.48×10¹⁴ |
| 900 | 3×10¹⁷ | −0.647 | −842 | −828 | −834 | −836 | −825 | 1.04×10¹⁵ |
| 900 | 10¹⁸ | −0.554 | −738 | −724 | −730 | −732 | −722 | 3.48×10¹⁵ |
| 900 | 3×10¹⁸ | −0.468 | −643 | −630 | −636 | −638 | −627 | 1.04×10¹⁶ |
| 900 | 10¹⁹ | −0.375 | −539 | −526 | −532 | −534 | −523 | 3.47×10¹⁶ |
| 900 | 3×10¹⁹ | −0.289 | −445 | −431 | −437 | −439 | −429 | 1.04×10¹⁷ |
| 900 | 10²⁰ | −0.194 | −341 | −327 | −333 | −336 | −325 | 3.39×10¹⁷ |
| 900 | 3×10²⁰ | −0.104 | −247 | −231 | −238 | −241 | −233 | 9.67×10¹⁷ |
| 900 | 10²¹ | +0.006 | −144 | −124 | −134 | −136 | −135 | 2.72×10¹⁸ |

With four different tenths of the k-points left out of the fit, the mean S at 300 K and 10¹⁹ electrons per cm³ is −440.6, −442.3, −436.7 and −440.5.

### Limits

The error bar on a Seebeck coefficient from the bands alone is its largest change when a tenth of the k-points is left out of the fit. That covers the sampling alone, and not the functional or the model. Spin–orbit coupling is left out of S7, though heavy elements make up much of a band edge in the run that relaxed the cell, so that side's mass is uncertain. No power factor is given for holes. The holes' conductivity mass is over 3 electron masses, so they would go only about an atomic spacing between collisions, and band transport doesn't describe them. No power factor is given for electrons. The electrons' conductivity mass is over 3 electron masses, so they would go only about an atomic spacing between collisions, and band transport doesn't describe them. The holes are so heavy that they may hop, and the Seebeck coefficient of a band then doesn't apply. The electrons are so heavy that they may hop, and the Seebeck coefficient of a band then doesn't apply. The bands are taken as rigid, and as they are at 0 K. Whether the crystal can be doped so far, or survives these temperatures, isn't decided here.
